# Simulated properties of CaAlSClO, polymorph S6

The nominal charges in CaAlSClO are Ca +2, Al +3, S -2, Cl -1 and O -2. A structure search gave the polymorphs and their orderings their names. “The learned potential” is the interatomic potential of that search. Our DFT code, like VASP, is a plane-wave DFT code. These logs supplement a report on the compound, whose other calculations supply the inputs that aren't derived here.

S6, an ordered state, as relaxed in r²SCAN+rVV10 with no U, in fractional coordinates:
P1; a 7.371, b 11.334, c 15.593, α 79.9, β 84.6, γ 78.0
Ca 0.897 0.721 0.686
Ca 0.230 0.241 0.257
Ca 0.361 0.713 0.502
Ca 0.218 0.365 0.508
Ca 0.161 0.205 0.765
Ca 0.081 0.594 0.257
Ca 0.740 0.116 0.710
Ca 0.683 0.361 0.323
Ca 0.477 0.488 0.749
Ca 0.408 0.881 0.250
Ca 0.358 0.852 0.752
Ca 0.837 0.974 0.309
Al 0.020 0.899 0.950
Al 0.048 0.099 0.061
Al 0.072 0.624 0.944
Al 0.003 0.376 0.056
Al 0.349 0.231 0.968
Al 0.391 0.437 0.063
Al 0.403 0.963 0.954
Al 0.345 0.711 0.042
Al 0.689 0.563 0.954
Al 0.728 0.766 0.061
Al 0.733 0.288 0.951
Al 0.671 0.039 0.061
S 0.098 0.067 0.198
S 0.013 0.988 0.815
S 0.931 0.418 0.187
S 0.161 0.667 0.807
S 0.414 0.436 0.201
S 0.254 0.358 0.856
S 0.232 0.770 0.160
S 0.476 0.031 0.821
S 0.758 0.758 0.200
S 0.643 0.656 0.821
S 0.577 0.089 0.190
S 0.788 0.312 0.810
Cl 0.559 0.870 0.405
Cl 0.164 0.865 0.605
Cl 0.018 0.212 0.609
Cl 0.154 0.554 0.605
Cl 0.423 0.214 0.403
Cl 0.427 0.522 0.409
Cl 0.937 0.465 0.403
Cl 0.651 0.930 0.633
Cl 0.926 0.155 0.386
Cl 0.643 0.614 0.606
Cl 0.111 0.789 0.375
Cl 0.457 0.290 0.642
O 0.254 0.328 0.050
O 0.268 0.848 0.965
O 0.933 0.760 0.986
O 0.925 0.252 0.022
O 0.592 0.670 0.026
O 0.589 0.179 0.989
O 0.261 0.092 0.997
O 0.266 0.585 0.013
O 0.915 0.004 0.026
O 0.928 0.514 0.980
O 0.600 0.425 0.991
O 0.592 0.918 0.025
Ca has 5 or 6 S/Cl at 2.62–3.07 Å (uncounted ones from 3.16); Al has 4 S/O at 1.78–2.19 Å.
By those neighbours, the Ca polyhedra share corners, edges and faces with one another and form sheets; the Al polyhedra share corners with one another and form sheets. All the bonds between cations and anions together form a three-dimensional network.

A calculation below may use another cell or other axes, or relax the structure again.

## Charges and bonding of CaAlSClO in polymorph S6

It is one ordered structure, in space group P1.

Bader's analysis divides space at the surfaces across which the electron density has no gradient, so that each nucleus has a basin. The basins were found in the density of all electrons, rebuilt from the projector-augmented waves, with the weights of Yu and Trinkle in critic2. The smooth valence density was then added up in them, since a grid can't resolve the cusps at the nuclei.

The cell has 60 atoms, and these vectors in Å, which fix the axes x, y and z and all fractional coordinates: a₁ = (7.3715, -0.0038, 0.0004); a₂ = (2.3633, 11.0845, 0.0149); a₃ = (1.4763, 2.4700, 15.3252). The density is that of r²SCAN+rVV10 in VASP at 600 eV, on a 3×2×1 mesh of k-points, and is tabulated on a grid of 128×192×270 points.

```
       N       E                     dE             d eps       ncg     rms          rms(c)
DAV:   1    -0.607583629323E+03   -0.60758E+03   -0.13460E+01  2835   0.116E+01    0.696E+00
DAV:   2    -0.607586974790E+03   -0.33455E-02   -0.90171E-01  3375   0.437E+00    0.516E+00
DAV:   3    -0.607556562429E+03    0.30412E-01   -0.14375E-01  3360   0.143E+00    0.352E+00
DAV:   4    -0.607556078540E+03    0.48389E-03   -0.40394E-02  3360   0.684E-01    0.263E-01
DAV:   5    -0.607556008311E+03    0.70229E-04   -0.35251E-03  3150   0.268E-01    0.201E-01
DAV:   6    -0.607556036876E+03   -0.28565E-04   -0.10167E-03  3390   0.112E-01    0.161E-01
DAV:   7    -0.607556024352E+03    0.12524E-04   -0.20048E-04  2700   0.610E-02    0.728E-02
DAV:   8    -0.607556051760E+03   -0.27408E-04   -0.12579E-04  2865   0.321E-02    0.282E-02
DAV:   9    -0.607556037902E+03    0.13858E-04   -0.17309E-05  1830   0.309E-02
   1 F= -.60755604E+03 E0= -.60755604E+03  d E =-.940627E-14
```

This is critic2's table, with the atoms in order of atomic number. Volumes are in bohr³, each of 0.14818 Å³. The last column has the valence electrons in each basin, and the columns cp, ncp and mult, which label the sites, aren't used. Nor are Pop and Lap, the sums of the whole density and its Laplacian, which the cusps spoil.

```
* Integrated atomic properties
# Integrable properties 1 to 4
# Id   cp   ncp   Name  Z   mult     Volume            Pop             Lap          electrons
  1    1    1      O    8   --   1.04641814E+02  9.71749912E+00 -1.70761794E-02  7.69963054E+00
  2    2    2      O    8   --   1.06030181E+02  9.72471912E+00  5.17647161E-02  7.69724318E+00
  3    3    3      O    8   --   1.14919627E+02  9.72662661E+00  3.60390750E-02  7.68652892E+00
  4    4    4      O    8   --   1.12503921E+02  9.71048406E+00  1.46830336E-01  7.68753302E+00
  5    5    5      O    8   --   1.11831576E+02  9.73926311E+00 -2.60131318E-01  7.68995772E+00
  6    6    6      O    8   --   1.06667613E+02  9.72114961E+00 -8.87589491E-02  7.68954597E+00
  7    7    7      O    8   --   1.07037998E+02  9.72738709E+00 -8.74672196E-02  7.69536836E+00
  8    8    8      O    8   --   1.09175491E+02  9.72480357E+00  9.87604386E-02  7.69237392E+00
  9    9    9      O    8   --   1.11601002E+02  9.75870513E+00 -1.48275288E-01  7.69253316E+00
  10   10   10     O    8   --   1.08739716E+02  9.71019381E+00 -8.69269937E-02  7.68937233E+00
  11   11   11     O    8   --   1.12024992E+02  9.70747047E+00  7.29247917E-02  7.69183450E+00
  12   12   12     O    8   --   1.10046759E+02  9.72439012E+00  1.00567921E-01  7.69350710E+00
  13   13   13     Al   13  --   2.80820006E+01  1.03338427E+01 -3.52246339E-02  5.56435828E-01
  14   14   14     Al   13  --   2.72977300E+01  1.05272339E+01 -1.19012188E-02  5.63924758E-01
  15   15   15     Al   13  --   2.80255845E+01  1.06186584E+01  1.43383999E-01  5.61496268E-01
  16   16   16     Al   13  --   2.77072408E+01  1.04063901E+01 -8.87239136E-02  5.59551097E-01
  17   17   17     Al   13  --   2.67659859E+01  1.03687521E+01  2.20176013E-01  5.67526345E-01
  18   18   18     Al   13  --   2.82219371E+01  1.09909050E+01 -8.38813589E-01  5.63377050E-01
  19   19   19     Al   13  --   2.68229440E+01  1.04271682E+01  4.29534394E-02  5.57583742E-01
  20   20   20     Al   13  --   2.66890050E+01  1.03902812E+01  8.86952153E-02  5.67832766E-01
  21   21   21     Al   13  --   2.73992036E+01  1.04598023E+01 -3.53853970E-03  5.60736771E-01
  22   22   22     Al   13  --   2.93489826E+01  1.05050583E+01  8.34857069E-02  5.70131774E-01
  23   23   23     Al   13  --   2.86299496E+01  1.04628670E+01 -1.12299919E-02  5.69533210E-01
  24   24   24     Al   13  --   2.81652103E+01  1.03928402E+01 -2.75096767E-02  5.66913851E-01
  25   25   25     S    16  --   2.11433842E+02  1.73122074E+01 -3.30618591E-01  7.49381400E+00
  26   26   26     S    16  --   2.27270700E+02  1.73476439E+01 -5.98953982E-02  7.50142937E+00
  27   27   27     S    16  --   2.28941262E+02  1.73875975E+01 -3.01749890E-03  7.50325631E+00
  28   28   28     S    16  --   2.14739810E+02  1.75524113E+01 -6.52749097E-01  7.49410005E+00
  29   29   29     S    16  --   2.27863192E+02  1.78835639E+01  4.72075190E-01  7.50149530E+00
  30   30   30     S    16  --   2.16633237E+02  1.73136743E+01  2.94803032E-01  7.48282365E+00
  31   31   31     S    16  --   2.13598792E+02  1.74290974E+01 -2.75089875E-01  7.48244345E+00
  32   32   32     S    16  --   2.18543170E+02  1.78169175E+01  8.30652728E-02  7.50420085E+00
  33   33   33     S    16  --   2.49101787E+02  1.75161584E+01  1.12701553E-01  7.49750767E+00
  34   34   34     S    16  --   2.35348392E+02  1.76858372E+01  4.19715983E-01  7.51211343E+00
  35   35   35     S    16  --   2.32573919E+02  1.75697840E+01  4.92075381E-01  7.50899650E+00
  36   36   36     S    16  --   2.45001814E+02  1.75035216E+01  8.44494781E-03  7.50356693E+00
  37   37   37     Cl   17  --   2.57243862E+02  1.75449298E+01 -1.82519000E-01  7.80545795E+00
  38   38   38     Cl   17  --   2.47490987E+02  1.77554240E+01 -3.84174630E-01  7.80535609E+00
  39   39   39     Cl   17  --   2.56933037E+02  1.75626800E+01 -4.63609190E-02  7.80154606E+00
  40   40   40     Cl   17  --   2.24831745E+02  1.74651751E+01  4.55268238E-01  7.81726293E+00
  41   41   41     Cl   17  --   2.48434794E+02  1.87214133E+01 -1.04253906E+00  7.80785009E+00
  42   42   42     Cl   17  --   2.27491147E+02  1.76666442E+01  1.27704333E+00  7.81540133E+00
  43   43   43     Cl   17  --   2.45711343E+02  1.81138849E+01  7.19119525E-02  7.81111231E+00
  44   44   44     Cl   17  --   2.61982236E+02  1.75709016E+01  6.61045986E-02  7.81205916E+00
  45   45   45     Cl   17  --   2.61006178E+02  1.77005411E+01  7.69403278E-02  7.81036050E+00
  46   46   46     Cl   17  --   2.48204967E+02  1.77401658E+01 -2.49482982E-01  7.81270215E+00
  47   47   47     Cl   17  --   2.37997226E+02  1.78010801E+01 -2.20049578E-01  7.82059161E+00
  48   48   48     Cl   17  --   2.34268519E+02  1.75972483E+01  9.55572790E-02  7.82140122E+00
  49   49   49     Ca   20  --   9.68613229E+01  1.82654938E+01  4.67354254E-02  8.41500433E+00
  50   50   50     Ca   20  --   9.40081064E+01  1.79180670E+01  1.12985755E-01  8.45275026E+00
  51   51   51     Ca   20  --   8.97947713E+01  1.83757119E+01  9.78484699E-03  8.40554978E+00
  52   52   52     Ca   20  --   9.08044508E+01  1.90600849E+01 -9.07794916E-02  8.39937509E+00
  53   53   53     Ca   20  --   9.39547440E+01  1.79523381E+01 -1.83051819E-03  8.46807703E+00
  54   54   54     Ca   20  --   9.46671910E+01  1.80282520E+01  9.70027551E-02  8.44241977E+00
  55   55   55     Ca   20  --   9.33603730E+01  1.86776593E+01 -1.39300978E-01  8.43003910E+00
  56   56   56     Ca   20  --   9.63214077E+01  1.79365781E+01  1.31607157E-02  8.41240924E+00
  57   57   57     Ca   20  --   9.40058982E+01  1.86778391E+01  3.99239343E-02  8.43586497E+00
  58   58   58     Ca   20  --   9.40740317E+01  1.82842171E+01  1.00897648E-01  8.46999106E+00
  59   59   59     Ca   20  --   9.40131696E+01  1.82635246E+01  7.84726088E-02  8.44895360E+00
  60   60   60     Ca   20  --   9.64874850E+01  1.86185019E+01 -1.26267298E-01  8.42224424E+00
------------------------------------------------------------------------------------------------
  Sum                            8.44937537E+03  8.86193262E+02 -1.08558995E-11  3.84000000E+02
```

critic2 took 23.4 s, reading the grids included, with 16 threads (Intel(R) Xeon(R) Processor).

The basins hold 384.000 of the cell's 384 valence electrons, and fill 1252.07 of its 1252.07 Å³. An atom's charge is the valence count that the calculation gives it, less the electrons N in its basin. Its radius is that of a sphere of the basin's volume.

| Site | Atoms | Fractional position | Valence | N | Charge (e) | Volume (Å³) | Radius (Å) |
| --- | --- | --- | --- | --- | --- | --- | --- |
| Ca1 | 1 | 0.897 0.721 0.686 | 10 | 8.415 | +1.585 | 14.35 | 1.51 |
| Ca2 | 1 | 0.230 0.241 0.257 | 10 | 8.453 | +1.547 | 13.93 | 1.49 |
| Ca3 | 1 | 0.361 0.713 0.502 | 10 | 8.405 | +1.595 | 13.31 | 1.47 |
| Ca4 | 1 | 0.218 0.365 0.508 | 10 | 8.399 | +1.601 | 13.46 | 1.48 |
| Ca5 | 1 | 0.161 0.205 0.765 | 10 | 8.468 | +1.532 | 13.92 | 1.49 |
| Ca6 | 1 | 0.081 0.594 0.257 | 10 | 8.442 | +1.558 | 14.03 | 1.50 |
| Ca7 | 1 | 0.740 0.116 0.710 | 10 | 8.430 | +1.570 | 13.83 | 1.49 |
| Ca8 | 1 | 0.683 0.361 0.323 | 10 | 8.412 | +1.588 | 14.27 | 1.50 |
| Ca9 | 1 | 0.477 0.488 0.749 | 10 | 8.436 | +1.564 | 13.93 | 1.49 |
| Ca10 | 1 | 0.408 0.881 0.250 | 10 | 8.470 | +1.530 | 13.94 | 1.49 |
| Ca11 | 1 | 0.358 0.852 0.752 | 10 | 8.449 | +1.551 | 13.93 | 1.49 |
| Ca12 | 1 | 0.837 0.974 0.309 | 10 | 8.422 | +1.578 | 14.30 | 1.51 |
| Al1 | 1 | 0.020 0.899 0.950 | 3 | 0.556 | +2.444 | 4.16 | 1.00 |
| Al2 | 1 | 0.048 0.099 0.061 | 3 | 0.564 | +2.436 | 4.05 | 0.99 |
| Al3 | 1 | 0.072 0.624 0.944 | 3 | 0.561 | +2.438 | 4.15 | 1.00 |
| Al4 | 1 | 0.003 0.376 0.056 | 3 | 0.560 | +2.440 | 4.11 | 0.99 |
| Al5 | 1 | 0.349 0.231 0.968 | 3 | 0.568 | +2.433 | 3.97 | 0.98 |
| Al6 | 1 | 0.391 0.437 0.063 | 3 | 0.563 | +2.437 | 4.18 | 1.00 |
| Al7 | 1 | 0.403 0.963 0.954 | 3 | 0.558 | +2.442 | 3.97 | 0.98 |
| Al8 | 1 | 0.345 0.711 0.042 | 3 | 0.568 | +2.432 | 3.95 | 0.98 |
| Al9 | 1 | 0.689 0.563 0.954 | 3 | 0.561 | +2.439 | 4.06 | 0.99 |
| Al10 | 1 | 0.728 0.766 0.061 | 3 | 0.570 | +2.430 | 4.35 | 1.01 |
| Al11 | 1 | 0.733 0.288 0.951 | 3 | 0.570 | +2.430 | 4.24 | 1.00 |
| Al12 | 1 | 0.671 0.039 0.061 | 3 | 0.567 | +2.433 | 4.17 | 1.00 |
| S1 | 1 | 0.098 0.067 0.198 | 6 | 7.494 | -1.494 | 31.33 | 1.96 |
| S2 | 1 | 0.013 0.988 0.815 | 6 | 7.501 | -1.501 | 33.68 | 2.00 |
| S3 | 1 | 0.931 0.418 0.187 | 6 | 7.503 | -1.503 | 33.93 | 2.01 |
| S4 | 1 | 0.161 0.667 0.807 | 6 | 7.494 | -1.494 | 31.82 | 1.97 |
| S5 | 1 | 0.414 0.436 0.201 | 6 | 7.502 | -1.502 | 33.77 | 2.01 |
| S6 | 1 | 0.254 0.358 0.856 | 6 | 7.483 | -1.483 | 32.10 | 1.97 |
| S7 | 1 | 0.232 0.770 0.160 | 6 | 7.482 | -1.482 | 31.65 | 1.96 |
| S8 | 1 | 0.476 0.031 0.821 | 6 | 7.504 | -1.504 | 32.38 | 1.98 |
| S9 | 1 | 0.758 0.758 0.200 | 6 | 7.497 | -1.497 | 36.91 | 2.07 |
| S10 | 1 | 0.643 0.656 0.821 | 6 | 7.512 | -1.512 | 34.87 | 2.03 |
| S11 | 1 | 0.577 0.089 0.190 | 6 | 7.509 | -1.509 | 34.46 | 2.02 |
| S12 | 1 | 0.788 0.312 0.810 | 6 | 7.504 | -1.504 | 36.31 | 2.05 |
| Cl1 | 1 | 0.559 0.870 0.405 | 7 | 7.806 | -0.806 | 38.12 | 2.09 |
| Cl2 | 1 | 0.164 0.865 0.605 | 7 | 7.805 | -0.805 | 36.67 | 2.06 |
| Cl3 | 1 | 0.018 0.212 0.609 | 7 | 7.801 | -0.801 | 38.07 | 2.09 |
| Cl4 | 1 | 0.154 0.554 0.605 | 7 | 7.817 | -0.817 | 33.32 | 2.00 |
| Cl5 | 1 | 0.423 0.214 0.403 | 7 | 7.808 | -0.808 | 36.81 | 2.06 |
| Cl6 | 1 | 0.427 0.522 0.409 | 7 | 7.815 | -0.815 | 33.71 | 2.00 |
| Cl7 | 1 | 0.937 0.465 0.403 | 7 | 7.811 | -0.811 | 36.41 | 2.06 |
| Cl8 | 1 | 0.651 0.930 0.633 | 7 | 7.812 | -0.812 | 38.82 | 2.10 |
| Cl9 | 1 | 0.926 0.155 0.386 | 7 | 7.810 | -0.810 | 38.68 | 2.10 |
| Cl10 | 1 | 0.643 0.614 0.606 | 7 | 7.813 | -0.813 | 36.78 | 2.06 |
| Cl11 | 1 | 0.111 0.789 0.375 | 7 | 7.821 | -0.821 | 35.27 | 2.03 |
| Cl12 | 1 | 0.457 0.290 0.642 | 7 | 7.821 | -0.821 | 34.72 | 2.02 |
| O1 | 1 | 0.254 0.328 0.050 | 6 | 7.700 | -1.700 | 15.51 | 1.55 |
| O2 | 1 | 0.268 0.848 0.965 | 6 | 7.697 | -1.697 | 15.71 | 1.55 |
| O3 | 1 | 0.933 0.760 0.986 | 6 | 7.686 | -1.686 | 17.03 | 1.60 |
| O4 | 1 | 0.925 0.252 0.022 | 6 | 7.688 | -1.688 | 16.67 | 1.58 |
| O5 | 1 | 0.592 0.670 0.026 | 6 | 7.690 | -1.690 | 16.57 | 1.58 |
| O6 | 1 | 0.589 0.179 0.989 | 6 | 7.689 | -1.689 | 15.81 | 1.56 |
| O7 | 1 | 0.261 0.092 0.997 | 6 | 7.695 | -1.695 | 15.86 | 1.56 |
| O8 | 1 | 0.266 0.585 0.013 | 6 | 7.692 | -1.692 | 16.18 | 1.57 |
| O9 | 1 | 0.915 0.004 0.026 | 6 | 7.692 | -1.692 | 16.54 | 1.58 |
| O10 | 1 | 0.928 0.514 0.980 | 6 | 7.689 | -1.689 | 16.11 | 1.57 |
| O11 | 1 | 0.600 0.425 0.991 | 6 | 7.692 | -1.692 | 16.60 | 1.58 |
| O12 | 1 | 0.592 0.918 0.025 | 6 | 7.694 | -1.694 | 16.31 | 1.57 |

For an error bar the charges were found again in r²SCAN with lighter settings: 500 eV, a 2×1×1 mesh, a grid of 108×160×216 points and no rVV10.

```
* Integrated atomic properties
# Integrable properties 1 to 4
# Id   cp   ncp   Name  Z   mult     Volume            Pop             Lap          electrons
  1    1    1      O    8   --   1.04539782E+02  9.69535488E+00  1.24239145E-01  7.69666873E+00
  2    2    2      O    8   --   1.05951844E+02  9.70295019E+00 -3.19930662E-01  7.69410757E+00
  3    3    3      O    8   --   1.15016570E+02  9.70529612E+00  3.43334942E-01  7.68473382E+00
  4    4    4      O    8   --   1.12607945E+02  9.72037993E+00 -3.92340360E-01  7.68586733E+00
  5    5    5      O    8   --   1.11863891E+02  9.73466347E+00 -1.85513576E-01  7.68783306E+00
  6    6    6      O    8   --   1.06698961E+02  9.66580604E+00 -1.47612756E-01  7.68742903E+00
  7    7    7      O    8   --   1.07037330E+02  9.73751764E+00  2.60951998E-02  7.69257886E+00
  8    8    8      O    8   --   1.09195794E+02  9.69547948E+00  7.22317814E-01  7.69031972E+00
  9    9    9      O    8   --   1.11680186E+02  9.68150405E+00  2.68992003E-01  7.69077077E+00
  10   10   10     O    8   --   1.08816980E+02  9.73634158E+00  3.46614671E-01  7.68735582E+00
  11   11   11     O    8   --   1.12105831E+02  9.85564739E+00 -3.31826167E-01  7.68993654E+00
  12   12   12     O    8   --   1.10103814E+02  9.77283023E+00 -2.10373160E-01  7.69133023E+00
  13   13   13     Al   13  --   2.82271530E+01  1.06477680E+01  1.91376689E-01  5.59876530E-01
  14   14   14     Al   13  --   2.74477049E+01  1.06998830E+01  1.55847644E-02  5.67170684E-01
  15   15   15     Al   13  --   2.81620072E+01  1.07570738E+01 -4.44290503E-01  5.64656397E-01
  16   16   16     Al   13  --   2.78558627E+01  1.04241759E+01  2.97459509E-01  5.62732672E-01
  17   17   17     Al   13  --   2.70222071E+01  1.06114505E+01  8.84656213E-02  5.72341577E-01
  18   18   18     Al   13  --   2.83235339E+01  1.04326358E+01 -3.33143572E-01  5.66321110E-01
  19   19   19     Al   13  --   2.69753775E+01  1.04734384E+01  1.30525294E-01  5.61227741E-01
  20   20   20     Al   13  --   2.69145162E+01  1.06691182E+01 -1.85581030E-02  5.72124479E-01
  21   21   21     Al   13  --   2.75668664E+01  1.05787986E+01  1.22635087E-01  5.64239801E-01
  22   22   22     Al   13  --   2.94286358E+01  1.02942574E+01 -1.10957622E-01  5.72678748E-01
  23   23   23     Al   13  --   2.87135360E+01  1.04567966E+01 -5.10022019E-01  5.72375027E-01
  24   24   24     Al   13  --   2.83192446E+01  1.02897323E+01  2.20962568E-02  5.70229132E-01
  25   25   25     S    16  --   2.11130806E+02  1.70693802E+01 -1.88612900E-01  7.49242088E+00
  26   26   26     S    16  --   2.27033512E+02  1.77875776E+01 -9.66316384E-02  7.50040126E+00
  27   27   27     S    16  --   2.28677141E+02  1.70798202E+01 -1.61907645E-01  7.50197151E+00
  28   28   28     S    16  --   2.14361593E+02  1.71613929E+01  3.07719758E-01  7.49310120E+00
  29   29   29     S    16  --   2.27556999E+02  1.73201420E+01 -6.17010148E-02  7.50075013E+00
  30   30   30     S    16  --   2.16230104E+02  1.73436124E+01 -9.86438747E-02  7.48052628E+00
  31   31   31     S    16  --   2.13151770E+02  1.76176044E+01  4.31785734E-01  7.48055275E+00
  32   32   32     S    16  --   2.18198606E+02  1.71821815E+01 -3.78018267E-01  7.50196925E+00
  33   33   33     S    16  --   2.48955944E+02  1.79881531E+01 -4.80773731E-02  7.49742899E+00
  34   34   34     S    16  --   2.35044471E+02  1.71238933E+01  3.90236476E-01  7.51011670E+00
  35   35   35     S    16  --   2.32342911E+02  1.75482326E+01  4.14803677E-01  7.50778906E+00
  36   36   36     S    16  --   2.44819829E+02  1.95294445E+01  3.13139309E-02  7.50258625E+00
  37   37   37     Cl   17  --   2.56892287E+02  1.73123596E+01 -9.28819526E-02  7.80498757E+00
  38   38   38     Cl   17  --   2.47275844E+02  1.74212644E+01  3.85767072E-01  7.80506669E+00
  39   39   39     Cl   17  --   2.56595000E+02  1.76600351E+01  4.20106169E-01  7.80108593E+00
  40   40   40     Cl   17  --   2.24726080E+02  1.73967586E+01 -7.32486491E-01  7.81709137E+00
  41   41   41     Cl   17  --   2.48395060E+02  1.80212145E+01 -4.52233855E-03  7.80760067E+00
  42   42   42     Cl   17  --   2.27430629E+02  1.75655949E+01 -3.89688205E-01  7.81529852E+00
  43   43   43     Cl   17  --   2.45662805E+02  1.75569241E+01 -2.94493931E-01  7.81101741E+00
  44   44   44     Cl   17  --   2.61836137E+02  1.76274025E+01  3.81177756E-02  7.81171945E+00
  45   45   45     Cl   17  --   2.60815281E+02  1.82860892E+01  9.38060892E-01  7.81011918E+00
  46   46   46     Cl   17  --   2.48155589E+02  1.77225100E+01 -1.79253350E-01  7.81270668E+00
  47   47   47     Cl   17  --   2.37766317E+02  1.83738847E+01 -6.73134209E-01  7.82015368E+00
  48   48   48     Cl   17  --   2.33996716E+02  1.72334825E+01 -8.94107248E-02  7.82091772E+00
  49   49   49     Ca   20  --   9.73076903E+01  1.86093730E+01 -1.06623920E-01  8.41578784E+00
  50   50   50     Ca   20  --   9.42059140E+01  1.76490026E+01  2.67163645E-01  8.45223462E+00
  51   51   51     Ca   20  --   8.99285765E+01  1.82500717E+01 -1.32554422E-02  8.40582445E+00
  52   52   52     Ca   20  --   9.09145455E+01  1.77640824E+01  1.52370603E-01  8.39947507E+00
  53   53   53     Ca   20  --   9.42355133E+01  1.80721622E+01 -1.01689574E-01  8.46869540E+00
  54   54   54     Ca   20  --   9.49060494E+01  1.80234398E+01  4.13611227E-02  8.44273456E+00
  55   55   55     Ca   20  --   9.37717729E+01  1.76809597E+01  1.17176221E-01  8.43098543E+00
  56   56   56     Ca   20  --   9.67402910E+01  1.81096013E+01  5.22602713E-02  8.41301816E+00
  57   57   57     Ca   20  --   9.42611278E+01  1.82307259E+01  1.14407039E-01  8.43644624E+00
  58   58   58     Ca   20  --   9.43737898E+01  2.42815899E+01 -1.88615331E-01  8.47084009E+00
  59   59   59     Ca   20  --   9.42393842E+01  1.75959263E+01  6.02481287E-02  8.44879272E+00
  60   60   60     Ca   20  --   9.68637163E+01  1.80642121E+01  4.15811734E-02  8.42288407E+00
------------------------------------------------------------------------------------------------
  Sum                            8.44937537E+03  8.88299001E+02 -4.31059355E-12  3.84000003E+02
```

critic2 took 16.5 s, reading the grids included, with 16 threads (Intel(R) Xeon(R) Processor).

Then they were found with those settings in the hybrid HSE06.

```
       N       E                     dE             d eps       ncg     rms          rms(c)
DAV:   1    -0.465541726349E+03   -0.46554E+03   -0.60307E+00  1410   0.823E+00    0.142E+01
DAV:   2    -0.465624547455E+03   -0.82821E-01   -0.67303E-01  1950   0.293E+00    0.193E+01
DAV:   3    -0.465619979192E+03    0.45683E-02   -0.40193E-02  1980   0.632E-01    0.157E+01
DAV:   4    -0.465617186338E+03    0.27929E-02   -0.67946E-03  1590   0.206E-01    0.119E+01
DAV:   5    -0.465615727483E+03    0.14589E-02   -0.11105E-03  1080   0.104E-01    0.896E+00
DAV:   6    -0.465614905975E+03    0.82151E-03   -0.79613E-04  1080   0.126E-01    0.671E+00
DAV:   7    -0.465614476606E+03    0.42937E-03   -0.74635E-04   900   0.115E-01    0.502E+00
DAV:   8    -0.465614261163E+03    0.21544E-03   -0.68064E-04   900   0.120E-01    0.375E+00
DAV:   9    -0.465614152386E+03    0.10878E-03   -0.57961E-04   900   0.110E-01    0.280E+00
DAV:  10    -0.465614103105E+03    0.49281E-04   -0.52308E-04  1020   0.103E-01    0.208E+00
DAV:  11    -0.465614077123E+03    0.25982E-04   -0.35068E-04   900   0.869E-02    0.154E+00
DAV:  12    -0.465614061666E+03    0.15457E-04   -0.27256E-04   900   0.782E-02    0.114E+00
DAV:  13    -0.465614051411E+03    0.10255E-04   -0.20421E-04   720   0.681E-02    0.839E-01
DAV:  14    -0.465614044047E+03    0.73643E-05   -0.15869E-04   720   0.599E-02
   1 F= -.46561404E+03 E0= -.46561404E+03  d E =-.510170E-13
```

```
* Integrated atomic properties
# Integrable properties 1 to 4
# Id   cp   ncp   Name  Z   mult     Volume            Pop             Lap          electrons
  1    1    1      O    8   --   1.04393586E+02  9.69111916E+00  1.02422367E-01  7.69221011E+00
  2    2    2      O    8   --   1.05780277E+02  9.69812216E+00 -2.81507055E-01  7.68904882E+00
  3    3    3      O    8   --   1.14743126E+02  9.69856067E+00  3.54885916E-01  7.67770383E+00
  4    4    4      O    8   --   1.12347610E+02  9.71359494E+00 -3.89035926E-01  7.67881430E+00
  5    5    5      O    8   --   1.11622326E+02  9.72803647E+00 -1.80412301E-01  7.68094897E+00
  6    6    6      O    8   --   1.06486518E+02  9.65964895E+00 -1.48795827E-01  7.68098586E+00
  7    7    7      O    8   --   1.06835404E+02  9.73178181E+00  4.16171878E-02  7.68657863E+00
  8    8    8      O    8   --   1.08977157E+02  9.68925654E+00  7.37597463E-01  7.68384437E+00
  9    9    9      O    8   --   1.11394854E+02  9.67446085E+00  2.81853174E-01  7.68338549E+00
  10   10   10     O    8   --   1.08560523E+02  9.72959349E+00  3.45716262E-01  7.68035482E+00
  11   11   11     O    8   --   1.11847441E+02  9.84890752E+00 -3.26102422E-01  7.68299854E+00
  12   12   12     O    8   --   1.09878500E+02  9.76685393E+00 -2.22275135E-01  7.68510178E+00
  13   13   13     Al   13  --   2.85399974E+01  1.06619318E+01  1.80130802E-01  5.73430623E-01
  14   14   14     Al   13  --   2.77523478E+01  1.07141124E+01 -4.39811350E-03  5.80772698E-01
  15   15   15     Al   13  --   2.84834596E+01  1.07716361E+01 -4.46509121E-01  5.78594628E-01
  16   16   16     Al   13  --   2.81607504E+01  1.04382298E+01  2.88797262E-01  5.76179837E-01
  17   17   17     Al   13  --   2.73050455E+01  1.06258972E+01  8.29083237E-02  5.86143112E-01
  18   18   18     Al   13  --   2.86408925E+01  1.04468926E+01 -3.16434523E-01  5.79970401E-01
  19   19   19     Al   13  --   2.72605821E+01  1.04874113E+01  1.31870017E-01  5.74562171E-01
  20   20   20     Al   13  --   2.72038222E+01  1.06835864E+01 -2.64373308E-02  5.85930427E-01
  21   21   21     Al   13  --   2.78803997E+01  1.05930713E+01  1.13488335E-01  5.77898037E-01
  22   22   22     Al   13  --   2.97793167E+01  1.03090974E+01 -1.26373266E-01  5.86914088E-01
  23   23   23     Al   13  --   2.90654974E+01  1.04715602E+01 -5.03311907E-01  5.86538409E-01
  24   24   24     Al   13  --   2.86320245E+01  1.03040929E+01  1.02845993E-02  5.84002925E-01
  25   25   25     S    16  --   2.10957771E+02  1.70665444E+01 -1.72224966E-01  7.48927837E+00
  26   26   26     S    16  --   2.27002850E+02  1.77857415E+01 -9.90582952E-02  7.49829559E+00
  27   27   27     S    16  --   2.28678495E+02  1.70777728E+01 -1.72456935E-01  7.49973687E+00
  28   28   28     S    16  --   2.14263499E+02  1.71591808E+01  2.24310312E-01  7.49057381E+00
  29   29   29     S    16  --   2.27466421E+02  1.73172027E+01 -7.32963558E-02  7.49763253E+00
  30   30   30     S    16  --   2.16136051E+02  1.73396347E+01 -9.36739336E-02  7.47598837E+00
  31   31   31     S    16  --   2.13110676E+02  1.76148658E+01  4.50426704E-01  7.47729725E+00
  32   32   32     S    16  --   2.18098902E+02  1.71791018E+01 -3.83896800E-01  7.49861151E+00
  33   33   33     S    16  --   2.48863606E+02  1.79854883E+01 -5.40052664E-05  7.49448600E+00
  34   34   34     S    16  --   2.35037037E+02  1.71214274E+01  3.96889868E-01  7.50746271E+00
  35   35   35     S    16  --   2.32339344E+02  1.75455767E+01  4.38091014E-01  7.50485678E+00
  36   36   36     S    16  --   2.44715007E+02  1.95266522E+01 -3.23087146E-02  7.49955585E+00
  37   37   37     Cl   17  --   2.56952853E+02  1.73167101E+01 -1.47801673E-01  7.81049301E+00
  38   38   38     Cl   17  --   2.47402611E+02  1.74263662E+01  4.08863628E-01  7.81121653E+00
  39   39   39     Cl   17  --   2.56677178E+02  1.76645744E+01  4.04984378E-01  7.80679455E+00
  40   40   40     Cl   17  --   2.24805044E+02  1.74013602E+01 -7.16736947E-01  7.82236350E+00
  41   41   41     Cl   17  --   2.48505376E+02  1.80258616E+01 -8.60658044E-04  7.81336262E+00
  42   42   42     Cl   17  --   2.27506926E+02  1.75701735E+01 -4.34212580E-01  7.82061759E+00
  43   43   43     Cl   17  --   2.45763706E+02  1.75615206E+01 -2.57492792E-01  7.81649346E+00
  44   44   44     Cl   17  --   2.62032767E+02  1.76322544E+01  2.04592088E-03  7.81776449E+00
  45   45   45     Cl   17  --   2.61026286E+02  1.82918163E+01  9.33474400E-01  7.81697591E+00
  46   46   46     Cl   17  --   2.48287664E+02  1.77273026E+01 -1.46287783E-01  7.81837845E+00
  47   47   47     Cl   17  --   2.37861133E+02  1.83782169E+01 -6.53847879E-01  7.82526553E+00
  48   48   48     Cl   17  --   2.34085188E+02  1.72378698E+01 -7.01754932E-02  7.82601853E+00
  49   49   49     Ca   20  --   9.71634968E+01  1.85991952E+01 -1.00805280E-01  8.40590172E+00
  50   50   50     Ca   20  --   9.40626298E+01  1.76380259E+01  2.13993961E-01  8.44145794E+00
  51   51   51     Ca   20  --   8.97848229E+01  1.82400326E+01 -1.10542412E-02  8.39625185E+00
  52   52   52     Ca   20  --   9.07706647E+01  1.77540620E+01  1.45660072E-01  8.38998622E+00
  53   53   53     Ca   20  --   9.41114711E+01  1.80617310E+01 -7.26349675E-02  8.45835923E+00
  54   54   54     Ca   20  --   9.48117458E+01  1.80133791E+01  4.05734566E-02  8.43277631E+00
  55   55   55     Ca   20  --   9.36712069E+01  1.76712158E+01  1.24568310E-01  8.42151153E+00
  56   56   56     Ca   20  --   9.66116438E+01  1.80993920E+01  5.10623798E-02  8.40316807E+00
  57   57   57     Ca   20  --   9.41473691E+01  1.82205847E+01  1.15389335E-01  8.42640449E+00
  58   58   58     Ca   20  --   9.42452818E+01  2.42715703E+01 -9.68791347E-02  8.46040021E+00
  59   59   59     Ca   20  --   9.41047500E+01  1.75851142E+01  5.56300398E-02  8.43818179E+00
  60   60   60     Ca   20  --   9.67424417E+01  1.80542148E+01  2.98168769E-02  8.41317113E+00
------------------------------------------------------------------------------------------------
  Sum                            8.44937537E+03  8.88299189E+02  4.77801132E-12  3.84000003E+02
```

The error bar is the root of the sum of the squares of the two changes in each element's mean. It covers the settings and the choice between these two functionals, and not the choice of how to divide space.

| Element | First run (e) | Lighter settings (e) | HSE06 (e) | ± |
| --- | --- | --- | --- | --- |
| Ca | +1.566 | +1.566 | +1.576 | 0.010 |
| Al | +2.436 | +2.433 | +2.419 | 0.014 |
| S | -1.499 | -1.497 | -1.494 | 0.003 |
| Cl | -0.812 | -0.811 | -0.817 | 0.006 |
| O | -1.692 | -1.690 | -1.683 | 0.007 |

Hirshfeld's rule divides space otherwise. It shares the density at each point among the atoms in proportion to their free, neutral densities, and usually gives smaller charges. Here it was applied to the smooth valence density of the first run.

```
* Integrated atomic properties
# Integrable properties 1 to 4
# Id   cp   ncp   Name  Z   mult     Volume            Pop             Lap          electrons
  1    1    1      O    8   --   5.22227377E+01  8.30491568E+00 -3.25649524E+00  6.26711014E+00
  2    2    2      O    8   --   5.24135747E+01  8.31352146E+00 -3.25381055E+00  6.26566740E+00
  3    3    3      O    8   --   5.47973301E+01  8.33322103E+00 -3.22381970E+00  6.27427871E+00
  4    4    4      O    8   --   5.40793780E+01  8.31324666E+00 -3.23119610E+00  6.27026209E+00
  5    5    5      O    8   --   5.42543688E+01  8.34185102E+00 -3.21089075E+00  6.27042355E+00
  6    6    6      O    8   --   5.29928236E+01  8.32584182E+00 -3.21232119E+00  6.27190454E+00
  7    7    7      O    8   --   5.20627121E+01  8.31759784E+00 -3.24996785E+00  6.26299910E+00
  8    8    8      O    8   --   5.30138983E+01  8.32127638E+00 -3.24251502E+00  6.26793897E+00
  9    9    9      O    8   --   5.39060554E+01  8.35505802E+00 -3.22682385E+00  6.26830514E+00
  10   10   10     O    8   --   5.36079999E+01  8.31424028E+00 -3.20692550E+00  6.27184962E+00
  11   11   11     O    8   --   5.37274301E+01  8.30501705E+00 -3.24094310E+00  6.26984513E+00
  12   12   12     O    8   --   5.30380261E+01  8.31928254E+00 -3.24405334E+00  6.26748149E+00
  13   13   13     Al   13  --   1.20631149E+02  1.23553202E+01  3.75438897E+00  2.60354110E+00
  14   14   14     Al   13  --   1.17380529E+02  1.25598601E+01  3.74654431E+00  2.62524668E+00
  15   15   15     Al   13  --   1.20400460E+02  1.26452187E+01  3.77502975E+00  2.61386617E+00
  16   16   16     Al   13  --   1.17358536E+02  1.24382408E+01  3.77186807E+00  2.61827273E+00
  17   17   17     Al   13  --   1.10205720E+02  1.24226184E+01  3.71003720E+00  2.64984045E+00
  18   18   18     Al   13  --   1.19165701E+02  1.30126376E+01  3.74358425E+00  2.61231317E+00
  19   19   19     Al   13  --   1.15822522E+02  1.24638563E+01  3.73533993E+00  2.62452098E+00
  20   20   20     Al   13  --   1.13750463E+02  1.24439366E+01  3.72516059E+00  2.64991762E+00
  21   21   21     Al   13  --   1.20828859E+02  1.24928948E+01  3.76760216E+00  2.62054794E+00
  22   22   22     Al   13  --   1.25387248E+02  1.25183684E+01  3.74359275E+00  2.60925421E+00
  23   23   23     Al   13  --   1.22499745E+02  1.24819098E+01  3.73262476E+00  2.61491090E+00
  24   24   24     Al   13  --   1.17143359E+02  1.24143123E+01  3.72981196E+00  2.61517141E+00
  25   25   25     S    16  --   1.35383790E+02  1.60697070E+01 -1.46543985E+00  6.25646510E+00
  26   26   26     S    16  --   1.41733605E+02  1.60939459E+01 -1.51869353E+00  6.25291532E+00
  27   27   27     S    16  --   1.43890822E+02  1.61377649E+01 -1.50046900E+00  6.25822651E+00
  28   28   28     S    16  --   1.38289577E+02  1.63195801E+01 -1.47759939E+00  6.26613570E+00
  29   29   29     S    16  --   1.44743578E+02  1.66356415E+01 -1.49584918E+00  6.25829472E+00
  30   30   30     S    16  --   1.41055232E+02  1.60980987E+01 -1.37543436E+00  6.27026535E+00
  31   31   31     S    16  --   1.38728752E+02  1.62297784E+01 -1.34330944E+00  6.28578755E+00
  32   32   32     S    16  --   1.38107451E+02  1.65555384E+01 -1.48409802E+00  6.24797588E+00
  33   33   33     S    16  --   1.53295940E+02  1.62783957E+01 -1.49278896E+00  6.26297915E+00
  34   34   34     S    16  --   1.44778732E+02  1.64257077E+01 -1.53079332E+00  6.25632058E+00
  35   35   35     S    16  --   1.44704908E+02  1.63022683E+01 -1.53961636E+00  6.24630908E+00
  36   36   36     S    16  --   1.51372792E+02  1.62526167E+01 -1.51667820E+00  6.25664888E+00
  37   37   37     Cl   17  --   1.70513834E+02  1.68774355E+01 -1.47469779E+00  7.14498959E+00
  38   38   38     Cl   17  --   1.69484417E+02  1.70928540E+01 -1.47483152E+00  7.14946344E+00
  39   39   39     Cl   17  --   1.70289993E+02  1.68971863E+01 -1.47180031E+00  7.14308233E+00
  40   40   40     Cl   17  --   1.49762185E+02  1.67543732E+01 -1.61169613E+00  7.11374348E+00
  41   41   41     Cl   17  --   1.68723300E+02  1.80473143E+01 -1.50218383E+00  7.14055424E+00
  42   42   42     Cl   17  --   1.51503174E+02  1.69661853E+01 -1.58776043E+00  7.12210972E+00
  43   43   43     Cl   17  --   1.64730718E+02  1.74348632E+01 -1.51457970E+00  7.13886435E+00
  44   44   44     Cl   17  --   1.74831544E+02  1.69145935E+01 -1.45819657E+00  7.16204841E+00
  45   45   45     Cl   17  --   1.75131278E+02  1.70571233E+01 -1.43220214E+00  7.17295470E+00
  46   46   46     Cl   17  --   1.66060657E+02  1.70664428E+01 -1.50329755E+00  7.14562309E+00
  47   47   47     Cl   17  --   1.55761315E+02  1.70873555E+01 -1.62228298E+00  7.11394484E+00
  48   48   48     Cl   17  --   1.53909028E+02  1.68771487E+01 -1.63549179E+00  7.10868352E+00
  49   49   49     Ca   20  --   2.40089956E+02  1.95550901E+01  2.55912365E+00  9.68901159E+00
  50   50   50     Ca   20  --   2.01873824E+02  1.92086153E+01  2.34626824E+00  9.72286727E+00
  51   51   51     Ca   20  --   2.45128524E+02  1.96964781E+01  2.91030919E+00  9.71214238E+00
  52   52   52     Ca   20  --   2.48837274E+02  2.03741677E+01  2.91202058E+00  9.69948483E+00
  53   53   53     Ca   20  --   2.06926979E+02  1.92355342E+01  2.26453740E+00  9.73073272E+00
  54   54   54     Ca   20  --   2.14732188E+02  1.93266251E+01  2.35375598E+00  9.72189178E+00
  55   55   55     Ca   20  --   2.38992055E+02  1.99723703E+01  2.48163749E+00  9.70801719E+00
  56   56   56     Ca   20  --   2.38710542E+02  1.92266889E+01  2.56257976E+00  9.68720686E+00
  57   57   57     Ca   20  --   2.10776379E+02  1.99863925E+01  2.40137154E+00  9.72567451E+00
  58   58   58     Ca   20  --   2.07944307E+02  1.95688953E+01  2.25674790E+00  9.73399553E+00
  59   59   59     Ca   20  --   2.05385067E+02  1.95574493E+01  2.36338324E+00  9.72291686E+00
  60   60   60     Ca   20  --   2.42501030E+02  1.98987920E+01  2.48223286E+00  9.68620330E+00
------------------------------------------------------------------------------------------------
  Sum                            8.44937537E+03  8.86193262E+02  1.44234846E-10  3.84000000E+02
```

critic2 took 39.9 s, reading the grids included, with 16 threads (Intel(R) Xeon(R) Processor).

| Element | Valence | Mean N | Hirshfeld charge (e) | Bader charge (e) |
| --- | --- | --- | --- | --- |
| Ca | 10 | 9.712 | +0.288 | +1.566 |
| Al | 3 | 2.621 | +0.379 | +2.436 |
| S | 6 | 6.260 | -0.260 | -1.499 |
| Cl | 7 | 7.138 | -0.138 | -0.812 |
| O | 6 | 6.269 | -0.269 | -1.692 |

The nominal charges are oxidation states that were assumed with the composition, and not calculated, so they need not be this structure's. Against them the mean Bader charges are Ca +1.57 for +2 (78%), Al +2.44 for +3 (81%), S -1.50 for -2 (75%), Cl -0.81 for -1 (81%) and O -1.69 for -2 (85%).

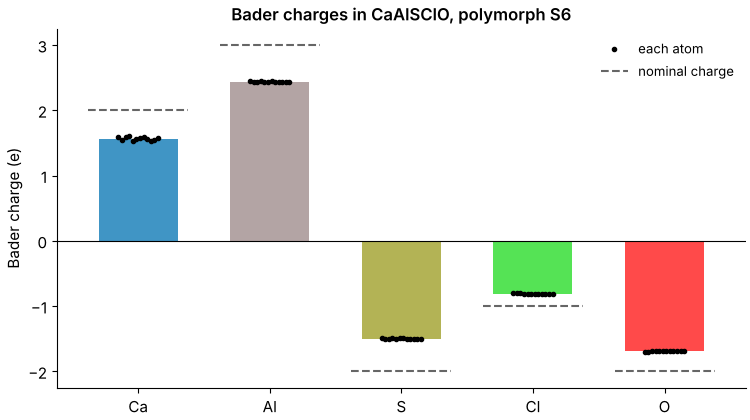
The Bader charge of each atom (dots) and each element's mean (bars), with the assumed nominal charges (dashed).

Neighbours are pairs with no third atom in the sphere that they span, and within 1.2 times either atom's nearest distance, with each distance scaled by the two covalent radii. A contact with under a fifth of the density of the densest one between the same elements is left out, as is one whose line dips twice. Along each pair's straight line the density of all electrons was interpolated, and its least value found. That lies close to the bond critical point of an unbent bond. It is low where closed shells touch, and higher where electrons are shared. Its place divides the distance into two radii.

| Pair | Distance (Å) | In the cell | Least density (e/Å³) | First radius (Å) | Second radius (Å) |
| --- | --- | --- | --- | --- | --- |
| Al2–O7 | 1.778 | 1 | 0.629 | 0.75 | 1.03 |
| Al7–O2 | 1.781 | 1 | 0.630 | 0.75 | 1.03 |
| Al2–O9 | 1.786 | 1 | 0.623 | 0.75 | 1.04 |
| Al5–O6 | 1.786 | 1 | 0.620 | 0.75 | 1.04 |
| Al7–O12 | 1.787 | 1 | 0.617 | 0.75 | 1.04 |
| Al11–O6 | 1.788 | 1 | 0.617 | 0.75 | 1.04 |
| Al3–O10 | 1.792 | 1 | 0.612 | 0.75 | 1.04 |
| Al8–O5 | 1.793 | 1 | 0.608 | 0.75 | 1.04 |
| Al5–O7 | 1.795 | 1 | 0.605 | 0.75 | 1.04 |
| Al7–O7 | 1.795 | 1 | 0.601 | 0.75 | 1.04 |
| Al8–O8 | 1.795 | 1 | 0.608 | 0.75 | 1.04 |
| Al9–O5 | 1.795 | 1 | 0.606 | 0.75 | 1.04 |
| Al6–O1 | 1.796 | 1 | 0.608 | 0.75 | 1.04 |
| Al9–O10 | 1.797 | 1 | 0.603 | 0.75 | 1.04 |
| Al12–O12 | 1.798 | 1 | 0.605 | 0.76 | 1.04 |
| Al10–O5 | 1.799 | 1 | 0.600 | 0.76 | 1.04 |
| Al1–O3 | 1.801 | 1 | 0.605 | 0.76 | 1.04 |
| Al12–O6 | 1.804 | 1 | 0.590 | 0.76 | 1.05 |
| Al3–O8 | 1.805 | 1 | 0.587 | 0.76 | 1.05 |
| Al4–O4 | 1.806 | 1 | 0.594 | 0.76 | 1.05 |
| Al4–O10 | 1.806 | 1 | 0.587 | 0.76 | 1.05 |
| Al9–O11 | 1.807 | 1 | 0.591 | 0.76 | 1.05 |
| Al6–O11 | 1.815 | 1 | 0.574 | 0.76 | 1.05 |
| Al6–O8 | 1.815 | 1 | 0.573 | 0.76 | 1.05 |
| Al2–O4 | 1.816 | 1 | 0.573 | 0.76 | 1.05 |
| Al4–O1 | 1.816 | 1 | 0.577 | 0.76 | 1.05 |
| Al11–O4 | 1.816 | 1 | 0.573 | 0.76 | 1.05 |
| Al12–O9 | 1.816 | 1 | 0.574 | 0.76 | 1.05 |
| Al8–O2 | 1.817 | 1 | 0.572 | 0.76 | 1.05 |
| Al5–O1 | 1.821 | 1 | 0.568 | 0.76 | 1.06 |
| Al1–O2 | 1.822 | 1 | 0.566 | 0.77 | 1.06 |
| Al1–O9 | 1.824 | 1 | 0.559 | 0.77 | 1.06 |
| Al10–O3 | 1.825 | 1 | 0.561 | 0.77 | 1.06 |
| Al11–O11 | 1.827 | 1 | 0.557 | 0.77 | 1.06 |
| Al10–O12 | 1.831 | 1 | 0.548 | 0.77 | 1.06 |
| Al3–O3 | 1.845 | 1 | 0.532 | 0.77 | 1.07 |
| Al8–S7 | 2.107 | 1 | 0.569 | 0.80 | 1.31 |
| Al5–S6 | 2.132 | 1 | 0.545 | 0.81 | 1.32 |
| Al2–S1 | 2.145 | 1 | 0.533 | 0.82 | 1.33 |
| Al7–S8 | 2.145 | 1 | 0.527 | 0.82 | 1.33 |
| Al9–S10 | 2.167 | 1 | 0.510 | 0.80 | 1.37 |
| Al3–S4 | 2.169 | 1 | 0.515 | 0.80 | 1.37 |
| Al4–S3 | 2.171 | 1 | 0.507 | 0.80 | 1.37 |
| Al6–S5 | 2.172 | 1 | 0.509 | 0.80 | 1.37 |
| Al10–S9 | 2.176 | 1 | 0.510 | 0.81 | 1.37 |
| Al1–S2 | 2.178 | 1 | 0.502 | 0.81 | 1.37 |
| Al11–S12 | 2.178 | 1 | 0.510 | 0.81 | 1.37 |
| Al12–S11 | 2.191 | 1 | 0.492 | 0.81 | 1.38 |
| Ca10–S7 | 2.623 | 1 | 0.270 | 1.21 | 1.42 |
| Ca6–S7 | 2.652 | 1 | 0.261 | 1.22 | 1.43 |
| Ca5–S6 | 2.655 | 1 | 0.261 | 1.22 | 1.43 |
| Ca7–S8 | 2.686 | 1 | 0.230 | 1.24 | 1.45 |
| Ca2–S1 | 2.700 | 1 | 0.236 | 1.22 | 1.49 |
| Ca9–S6 | 2.701 | 1 | 0.230 | 1.24 | 1.46 |
| Ca7–S2 | 2.714 | 1 | 0.224 | 1.25 | 1.47 |
| Ca12–S1 | 2.722 | 1 | 0.226 | 1.22 | 1.50 |
| Ca1–S4 | 2.741 | 1 | 0.219 | 1.23 | 1.51 |
| Ca8–S3 | 2.746 | 1 | 0.207 | 1.24 | 1.51 |
| Ca12–S11 | 2.747 | 1 | 0.218 | 1.24 | 1.51 |
| Ca11–S4 | 2.765 | 1 | 0.207 | 1.24 | 1.52 |
| Ca10–S9 | 2.782 | 1 | 0.201 | 1.25 | 1.53 |
| Ca11–S8 | 2.783 | 1 | 0.201 | 1.25 | 1.53 |
| Ca8–S5 | 2.785 | 1 | 0.191 | 1.25 | 1.53 |
| Ca1–S10 | 2.792 | 1 | 0.190 | 1.26 | 1.54 |
| Ca2–S5 | 2.803 | 1 | 0.198 | 1.26 | 1.54 |
| Ca2–S3 | 2.811 | 1 | 0.196 | 1.26 | 1.55 |
| Ca6–S9 | 2.811 | 1 | 0.186 | 1.26 | 1.55 |
| Ca5–S8 | 2.813 | 1 | 0.189 | 1.27 | 1.55 |
| Ca9–S12 | 2.823 | 1 | 0.183 | 1.27 | 1.55 |
| Ca5–S12 | 2.838 | 1 | 0.176 | 1.28 | 1.56 |
| Ca10–S1 | 2.841 | 1 | 0.175 | 1.28 | 1.56 |
| Ca5–S2 | 2.849 | 1 | 0.174 | 1.28 | 1.57 |
| Ca11–S10 | 2.857 | 1 | 0.166 | 1.29 | 1.57 |
| Ca10–S11 | 2.859 | 1 | 0.174 | 1.29 | 1.57 |
| Ca11–S2 | 2.866 | 1 | 0.171 | 1.29 | 1.58 |
| Ca6–S3 | 2.881 | 1 | 0.158 | 1.30 | 1.58 |
| Ca6–S5 | 2.886 | 1 | 0.163 | 1.30 | 1.59 |
| Ca9–S10 | 2.892 | 1 | 0.160 | 1.30 | 1.59 |
| Ca9–S4 | 2.935 | 1 | 0.147 | 1.32 | 1.61 |
| Ca2–S11 | 2.984 | 1 | 0.124 | 1.34 | 1.64 |
| Ca7–S12 | 3.021 | 1 | 0.123 | 1.33 | 1.69 |
| Ca3–Cl2 | 2.678 | 1 | 0.219 | 1.23 | 1.45 |
| Ca3–Cl10 | 2.685 | 1 | 0.213 | 1.24 | 1.45 |
| Ca4–Cl7 | 2.697 | 1 | 0.207 | 1.24 | 1.46 |
| Ca3–Cl1 | 2.702 | 1 | 0.200 | 1.24 | 1.46 |
| Ca4–Cl3 | 2.705 | 1 | 0.199 | 1.24 | 1.46 |
| Ca1–Cl8 | 2.713 | 1 | 0.202 | 1.25 | 1.47 |
| Ca4–Cl5 | 2.714 | 1 | 0.201 | 1.25 | 1.47 |
| Ca8–Cl9 | 2.715 | 1 | 0.203 | 1.25 | 1.47 |
| Ca12–Cl11 | 2.717 | 1 | 0.195 | 1.25 | 1.47 |
| Ca7–Cl12 | 2.718 | 1 | 0.194 | 1.25 | 1.47 |
| Ca10–Cl1 | 2.729 | 1 | 0.195 | 1.26 | 1.47 |
| Ca5–Cl3 | 2.730 | 1 | 0.195 | 1.26 | 1.47 |
| Ca6–Cl7 | 2.730 | 1 | 0.194 | 1.26 | 1.47 |
| Ca2–Cl5 | 2.736 | 1 | 0.190 | 1.26 | 1.48 |
| Ca3–Cl11 | 2.751 | 1 | 0.181 | 1.27 | 1.49 |
| Ca4–Cl12 | 2.753 | 1 | 0.180 | 1.27 | 1.49 |
| Ca9–Cl10 | 2.754 | 1 | 0.184 | 1.27 | 1.49 |
| Ca3–Cl6 | 2.756 | 1 | 0.179 | 1.27 | 1.49 |
| Ca8–Cl6 | 2.758 | 1 | 0.176 | 1.27 | 1.49 |
| Ca1–Cl4 | 2.759 | 1 | 0.175 | 1.27 | 1.49 |
| Ca7–Cl3 | 2.759 | 1 | 0.177 | 1.27 | 1.49 |
| Ca12–Cl1 | 2.763 | 1 | 0.176 | 1.27 | 1.49 |
| Ca12–Cl9 | 2.770 | 1 | 0.180 | 1.25 | 1.52 |
| Ca4–Cl6 | 2.771 | 1 | 0.177 | 1.27 | 1.50 |
| Ca4–Cl4 | 2.775 | 1 | 0.172 | 1.28 | 1.50 |
| Ca11–Cl2 | 2.775 | 1 | 0.174 | 1.28 | 1.50 |
| Ca3–Cl4 | 2.791 | 1 | 0.168 | 1.28 | 1.51 |
| Ca7–Cl8 | 2.816 | 1 | 0.162 | 1.27 | 1.55 |
| Ca8–Cl5 | 2.854 | 1 | 0.148 | 1.28 | 1.57 |
| Ca1–Cl2 | 2.876 | 1 | 0.141 | 1.29 | 1.58 |
| Ca11–Cl8 | 2.890 | 1 | 0.138 | 1.30 | 1.59 |
| Ca8–Cl7 | 2.891 | 1 | 0.132 | 1.30 | 1.59 |
| Ca1–Cl10 | 2.908 | 1 | 0.127 | 1.31 | 1.60 |
| Ca5–Cl12 | 2.974 | 1 | 0.111 | 1.34 | 1.64 |
| Ca10–Cl11 | 3.010 | 1 | 0.103 | 1.35 | 1.66 |
| Ca2–Cl9 | 3.059 | 1 | 0.095 | 1.38 | 1.68 |
| Ca9–Cl12 | 3.066 | 1 | 0.088 | 1.38 | 1.69 |
| Ca6–Cl11 | 3.163 | 1 | 0.071 | 1.42 | 1.74 |
| Ca9–Cl4 | 3.308 | 1 | 0.052 | 1.49 | 1.82 |
| Ca5–Ca7 | 3.671 | 1 | 0.047 | 1.84 | 1.84 |
| Ca10–Ca12 | 3.766 | 1 | 0.049 | 1.88 | 1.88 |
| Ca2–Ca6 | 3.923 | 1 | 0.048 | 2.16 | 1.77 |

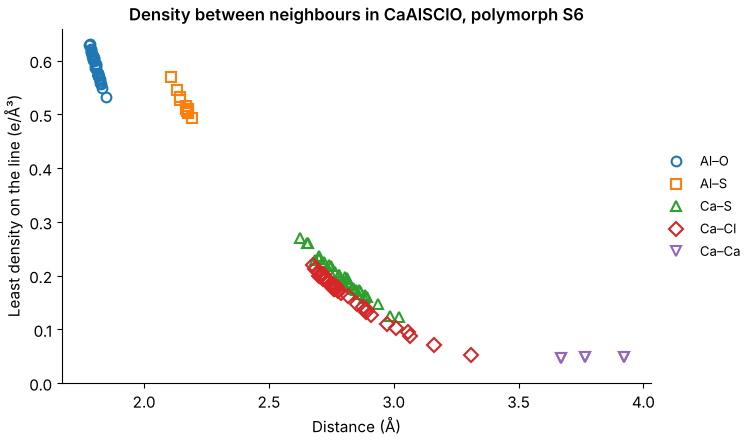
The least electron density on the straight line between each pair of neighbours, against their distance.

This is the density in e/Å³ along the densest contact of each pair of elements, against the share of the way from the first atom to the second.

| Share | Al–O, 1.78 Å | Al–S, 2.11 Å | Ca–S, 2.62 Å | Ca–Cl, 2.68 Å | Ca–Ca, 3.77 Å |
| --- | --- | --- | --- | --- | --- |
| 0.15 | 26.1 | 16.4 | 6.16 | 6.04 | 3.67 |
| 0.20 | 10.9 | 5.59 | 4.24 | 4.1 | 1.42 |
| 0.25 | 4.37 | 1.95 | 2.38 | 2.23 | 0.475 |
| 0.30 | 1.82 | 0.863 | 1.19 | 1.08 | 0.165 |
| 0.35 | 0.916 | 0.593 | 0.594 | 0.52 | 0.0767 |
| 0.40 | 0.652 | 0.58 | 0.343 | 0.287 | 0.0542 |
| 0.45 | 0.651 | 0.655 | 0.271 | 0.22 | 0.0493 |
| 0.50 | 0.785 | 0.771 | 0.295 | 0.245 | 0.0486 |
| 0.55 | 1.03 | 0.915 | 0.383 | 0.336 | 0.0492 |
| 0.60 | 1.42 | 1.08 | 0.532 | 0.501 | 0.0538 |
| 0.65 | 1.99 | 1.25 | 0.744 | 0.766 | 0.0756 |
| 0.70 | 2.81 | 1.42 | 1.01 | 1.15 | 0.162 |
| 0.75 | 3.97 | 1.73 | 1.28 | 1.64 | 0.467 |
| 0.80 | 5.44 | 3.49 | 1.69 | 2.11 | 1.4 |
| 0.85 | 7.41 | 13.5 | 4.71 | 3.98 | 3.62 |

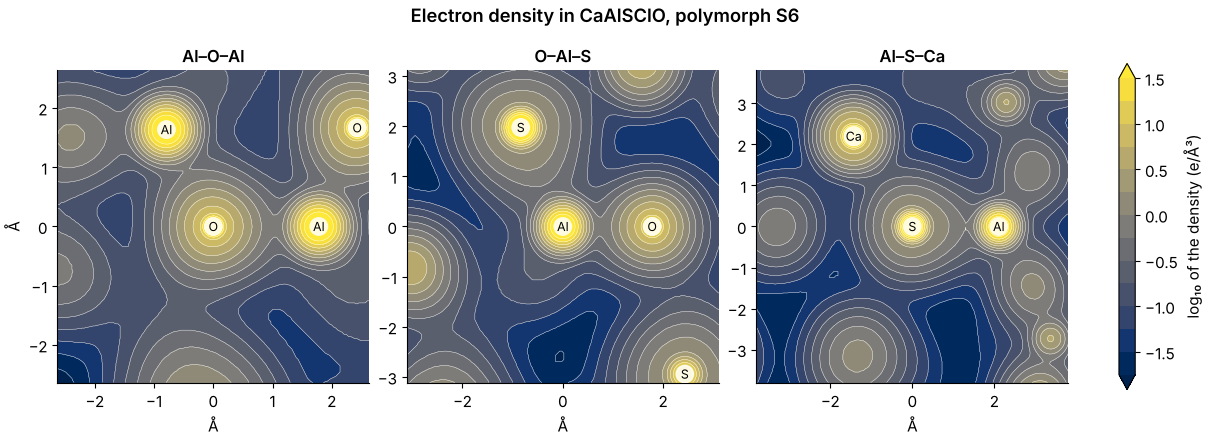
The density of all electrons in planes through Al–O–Al, O–Al–S and Al–S–Ca, with contours a quarter of a decade apart. Atoms within 0.35 Å of a plane are labelled.

The electron localisation function, ELF, is near 1 where electrons pair, 0.5 in a uniform gas, and near 0 between closed shells. It was found from the smooth valence orbitals on a grid of 48×70×96 points, so it is only qualitative near a nucleus, and means nothing inside the cores. These are its values along the same lines.

| Share | Al–O | Al–S | Ca–S | Ca–Cl | Ca–Ca |
| --- | --- | --- | --- | --- | --- |
| 0.25 | 0.21 | 0.52 | 0.85 | 0.85 | 0.54 |
| 0.30 | 0.41 | 0.72 | 0.74 | 0.75 | 0.12 |
| 0.35 | 0.59 | 0.82 | 0.41 | 0.41 | 0.02 |
| 0.40 | 0.71 | 0.87 | 0.15 | 0.12 | 0.02 |
| 0.45 | 0.78 | 0.89 | 0.12 | 0.08 | 0.03 |
| 0.50 | 0.82 | 0.90 | 0.33 | 0.24 | 0.04 |
| 0.55 | 0.85 | 0.89 | 0.67 | 0.60 | 0.03 |
| 0.60 | 0.86 | 0.88 | 0.84 | 0.81 | 0.02 |
| 0.65 | 0.86 | 0.85 | 0.89 | 0.86 | 0.03 |
| 0.70 | 0.85 | 0.80 | 0.89 | 0.88 | 0.12 |
| 0.75 | 0.80 | 0.68 | 0.86 | 0.87 | 0.54 |

| Pair | Mean ELF where the density is least |
| --- | --- |
| Al–O | 0.74 |
| Al–S | 0.86 |
| Ca–S | 0.11 |
| Ca–Cl | 0.07 |
| Ca–Ca | 0.04 |

Only the outer shell of Al counts in this ELF, which raises it beside that element even where a bond is ionic. A high value there doesn't show covalent bonding.

Its maxima above 0.6 that lie over 0.45 Å from every nucleus mark bonding pairs, lone pairs, or the closed outer shell of an anion or a cation. One this close to a heavy atom can lie inside its core. In a void with almost no density the function is unreliable. Those over 0.5 Å beyond the nearest atom's covalent radius aren't listed. This is the highest beside each site.

| Nearest site | ELF | Fractional position | Distance (Å) | Next nearest | Its distance (Å) |
| --- | --- | --- | --- | --- | --- |
| S8 | 0.91 | 0.583 0.043 0.802 | 0.84 | Ca7 | 1.93 |
| S5 | 0.91 | 0.521 0.443 0.219 | 0.88 | Ca8 | 2.08 |
| S11 | 0.91 | 0.500 0.157 0.188 | 0.86 | Ca2 | 2.28 |
| S1 | 0.91 | 0.000 0.043 0.229 | 0.90 | Ca12 | 1.84 |
| S6 | 0.91 | 0.167 0.414 0.875 | 0.88 | O10 | 2.52 |
| S9 | 0.91 | 0.833 0.700 0.229 | 0.86 | Ca6 | 2.01 |
| S3 | 0.91 | 0.833 0.400 0.219 | 0.87 | Ca8 | 1.92 |
| S4 | 0.91 | 0.062 0.686 0.771 | 0.93 | Ca1 | 1.82 |
| S12 | 0.91 | 0.896 0.329 0.792 | 0.86 | Ca5 | 2.20 |
| S2 | 0.91 | 0.917 0.000 0.781 | 0.89 | Ca7 | 1.92 |
| S10 | 0.90 | 0.750 0.657 0.792 | 0.88 | Ca1 | 2.00 |
| Al2 | 0.90 | 0.083 0.071 0.125 | 1.03 | S1 | 1.14 |
| Al1 | 0.90 | 0.000 0.943 0.885 | 1.06 | S2 | 1.13 |
| S7 | 0.90 | 0.146 0.829 0.146 | 0.84 | Al8 | 2.46 |
| Al6 | 0.90 | 0.417 0.443 0.125 | 1.02 | S5 | 1.17 |
| Cl9 | 0.90 | 0.917 0.157 0.438 | 0.81 | Ca8 | 2.99 |
| Cl8 | 0.90 | 0.646 0.943 0.583 | 0.77 | Ca1 | 3.09 |
| Al11 | 0.90 | 0.771 0.300 0.885 | 1.02 | S12 | 1.16 |
| Cl5 | 0.90 | 0.458 0.143 0.427 | 0.82 | Cl1 | 3.10 |
| Cl2 | 0.90 | 0.125 0.929 0.583 | 0.75 | Ca3 | 3.08 |
| Al8 | 0.90 | 0.292 0.729 0.104 | 1.04 | S7 | 1.08 |
| Al12 | 0.89 | 0.625 0.057 0.125 | 1.06 | S11 | 1.14 |
| Al10 | 0.89 | 0.750 0.757 0.125 | 1.01 | S9 | 1.17 |
| Cl11 | 0.89 | 0.104 0.729 0.354 | 0.82 | Ca6 | 2.37 |
| Cl7 | 0.89 | 0.875 0.514 0.427 | 0.77 | Ca4 | 2.99 |
| Cl3 | 0.89 | 0.062 0.157 0.583 | 0.79 | Ca4 | 2.85 |
| Cl12 | 0.89 | 0.479 0.343 0.667 | 0.82 | Ca9 | 2.26 |
| Cl10 | 0.89 | 0.688 0.571 0.573 | 0.77 | Ca3 | 2.80 |
| Cl1 | 0.89 | 0.521 0.914 0.438 | 0.77 | Ca3 | 2.78 |
| Cl4 | 0.89 | 0.146 0.500 0.583 | 0.77 | Ca4 | 2.04 |
| Cl6 | 0.89 | 0.521 0.486 0.385 | 0.81 | Ca8 | 1.98 |
| Ca11 | 0.88 | 0.354 0.843 0.792 | 0.61 | S8 | 2.61 |
| Ca2 | 0.88 | 0.229 0.257 0.219 | 0.59 | S3 | 2.57 |
| Ca12 | 0.88 | 0.833 0.929 0.292 | 0.62 | Cl11 | 2.60 |
| Ca6 | 0.88 | 0.083 0.600 0.219 | 0.59 | S7 | 2.41 |
| Ca5 | 0.88 | 0.146 0.186 0.802 | 0.58 | S6 | 2.55 |
| Ca1 | 0.88 | 0.896 0.757 0.708 | 0.58 | S4 | 2.53 |
| Ca10 | 0.88 | 0.417 0.900 0.208 | 0.65 | S7 | 2.45 |
| Ca8 | 0.87 | 0.688 0.314 0.302 | 0.66 | Cl9 | 2.52 |
| Ca9 | 0.87 | 0.479 0.486 0.792 | 0.66 | S6 | 2.46 |
| Ca3 | 0.87 | 0.417 0.686 0.479 | 0.59 | Cl6 | 2.30 |
| Ca7 | 0.87 | 0.750 0.157 0.729 | 0.62 | S12 | 2.41 |
| Ca4 | 0.87 | 0.167 0.400 0.531 | 0.62 | Cl4 | 2.24 |
| O5 | 0.87 | 0.625 0.629 0.000 | 0.67 | Al9 | 1.13 |
| O7 | 0.87 | 0.188 0.086 0.021 | 0.64 | Al2 | 1.15 |
| O11 | 0.87 | 0.646 0.371 0.979 | 0.68 | Al11 | 1.16 |
| O1 | 0.87 | 0.292 0.286 0.021 | 0.71 | Al5 | 1.11 |
| O2 | 0.87 | 0.292 0.800 0.990 | 0.61 | Al8 | 1.21 |
| O12 | 0.87 | 0.521 0.929 0.000 | 0.66 | Al7 | 1.14 |
| O3 | 0.87 | 0.854 0.757 0.010 | 0.67 | Al10 | 1.16 |
| O4 | 0.87 | 0.979 0.200 0.031 | 0.64 | Al2 | 1.18 |
| O8 | 0.87 | 0.312 0.529 0.031 | 0.68 | Al6 | 1.13 |
| O10 | 0.87 | 0.979 0.557 0.969 | 0.67 | Al3 | 1.12 |
| O6 | 0.87 | 0.646 0.214 0.969 | 0.66 | Al11 | 1.14 |
| O9 | 0.87 | 0.979 0.029 0.042 | 0.68 | Al2 | 1.13 |

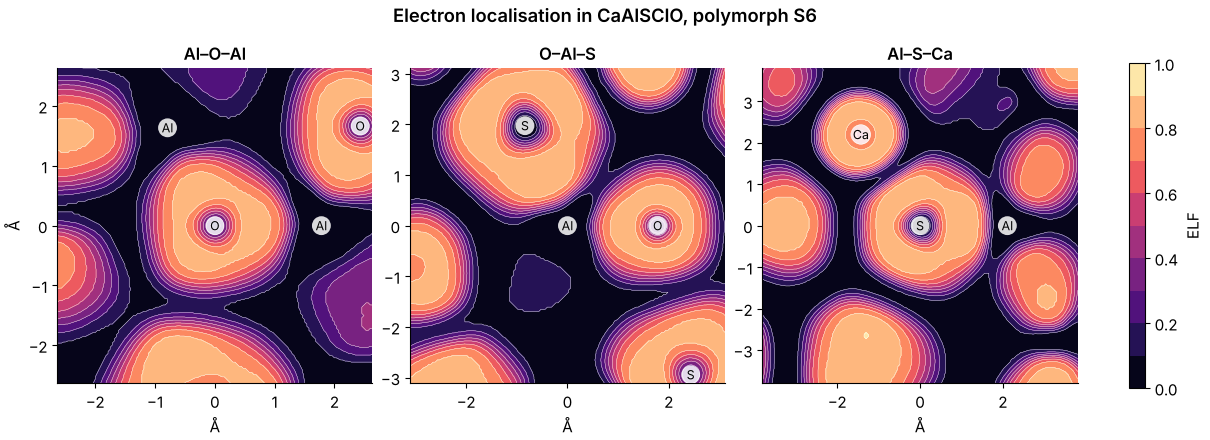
The electron localisation function of the valence electrons in planes through Al–O–Al, O–Al–S and Al–S–Ca. Atoms within 0.35 Å of a plane are labelled, and values inside their cores mean nothing. Any specks or ragged edges where the density is low are numerical noise.

VASP averages an electron's electrostatic energy in the smooth density over a small sphere round each nucleus. Between atoms of one element, a lower energy tends to bind the core electrons more tightly. It isn't a core level, which also feels exchange and correlation, and the true shape of the atom's own shells inside its sphere. So calculated core levels can split by more or less. These are VASP's values in eV, with the atoms in order of atomic number.

```
 average (electrostatic) potential at core
       1-121.3731       2-121.4291       3-121.4019       4-121.4891       5-121.4106
       6-121.3751       7-121.5307       8-121.4362       9-121.5611      10-121.4532
      11-121.5008      12-121.5050      13 -79.5735      14 -79.3582      15 -79.4240
      16 -79.4925      17 -79.2145      18 -79.4681      19 -79.3730      20 -79.1221
      21 -79.4243      22 -79.4127      23 -79.4058      24 -79.5559      25-139.2501
      26-139.2908      27-139.2774      28-139.1212      29-139.2420      30-138.9533
      31-138.7680      32-139.3389      33-139.1053      34-139.3311      35-139.4185
      36-139.2111      37-149.6950      38-149.4982      39-149.7078      40-149.9294
      41-149.6913      42-149.8655      43-149.7136      44-149.3760      45-149.2593
      46-149.6274      47-149.8450      48-149.9104      49 -99.8461      50 -99.6235
      51-100.0318      52-100.1721      53 -99.4555      54 -99.5615      55 -99.7454
      56 -99.9271      57 -99.6722      58 -99.3873      59 -99.5900      60 -99.8590
```

| Site | Energy at the core (eV) | Below the element's mean (eV) | Madelung potential of the Bader charges (V) | Of the nominal charges (V) |
| --- | --- | --- | --- | --- |
| Ca1 | -99.846 | +0.11 | -14.86 | -19.00 |
| Ca2 | -99.624 | -0.12 | -13.31 | -17.43 |
| Ca3 | -100.032 | +0.29 | -14.95 | -18.56 |
| Ca4 | -100.172 | +0.43 | -14.88 | -18.43 |
| Ca5 | -99.456 | -0.28 | -13.22 | -17.47 |
| Ca6 | -99.561 | -0.18 | -14.11 | -18.49 |
| Ca7 | -99.745 | +0.01 | -14.97 | -19.27 |
| Ca8 | -99.927 | +0.19 | -14.81 | -18.92 |
| Ca9 | -99.672 | -0.07 | -14.07 | -18.36 |
| Ca10 | -99.387 | -0.35 | -13.52 | -17.89 |
| Ca11 | -99.590 | -0.15 | -13.74 | -17.96 |
| Ca12 | -99.859 | +0.12 | -14.65 | -18.81 |
| Al1 | -79.573 | +0.17 | -23.39 | -28.00 |
| Al2 | -79.358 | -0.04 | -23.47 | -28.12 |
| Al3 | -79.424 | +0.02 | -23.95 | -28.90 |
| Al4 | -79.493 | +0.09 | -23.51 | -28.16 |
| Al5 | -79.215 | -0.19 | -23.00 | -27.53 |
| Al6 | -79.468 | +0.07 | -23.44 | -28.10 |
| Al7 | -79.373 | -0.03 | -23.38 | -27.84 |
| Al8 | -79.122 | -0.28 | -23.38 | -28.11 |
| Al9 | -79.424 | +0.02 | -23.72 | -28.43 |
| Al10 | -79.413 | +0.01 | -23.49 | -28.26 |
| Al11 | -79.406 | 0.00 | -23.32 | -28.01 |
| Al12 | -79.556 | +0.15 | -23.06 | -27.58 |
| S1 | -139.250 | +0.06 | +14.99 | +19.52 |
| S2 | -139.291 | +0.10 | +14.79 | +19.19 |
| S3 | -139.277 | +0.09 | +14.94 | +19.34 |
| S4 | -139.121 | -0.07 | +14.15 | +18.27 |
| S5 | -139.242 | +0.05 | +14.66 | +18.97 |
| S6 | -138.953 | -0.24 | +15.08 | +19.79 |
| S7 | -138.768 | -0.42 | +14.94 | +19.59 |
| S8 | -139.339 | +0.15 | +15.53 | +20.21 |
| S9 | -139.105 | -0.09 | +13.88 | +18.02 |
| S10 | -139.331 | +0.14 | +14.84 | +19.12 |
| S11 | -139.418 | +0.23 | +14.91 | +19.36 |
| S12 | -139.211 | +0.02 | +14.19 | +18.39 |
| Cl1 | -149.695 | +0.02 | +4.86 | +6.12 |
| Cl2 | -149.498 | -0.18 | +4.64 | +5.77 |
| Cl3 | -149.708 | +0.03 | +4.73 | +5.98 |
| Cl4 | -149.929 | +0.25 | +5.62 | +6.90 |
| Cl5 | -149.691 | +0.01 | +5.05 | +6.28 |
| Cl6 | -149.865 | +0.19 | +5.59 | +6.89 |
| Cl7 | -149.714 | +0.04 | +5.11 | +6.31 |
| Cl8 | -149.376 | -0.30 | +4.45 | +5.47 |
| Cl9 | -149.259 | -0.42 | +4.31 | +5.28 |
| Cl10 | -149.627 | -0.05 | +4.99 | +6.15 |
| Cl11 | -149.845 | +0.17 | +5.32 | +6.49 |
| Cl12 | -149.910 | +0.23 | +5.72 | +7.02 |
| O1 | -121.373 | -0.08 | +28.11 | +34.47 |
| O2 | -121.429 | -0.03 | +28.28 | +34.67 |
| O3 | -121.402 | -0.05 | +27.56 | +33.93 |
| O4 | -121.489 | +0.03 | +28.04 | +34.61 |
| O5 | -121.411 | -0.04 | +28.07 | +34.57 |
| O6 | -121.375 | -0.08 | +28.42 | +35.11 |
| O7 | -121.531 | +0.08 | +28.96 | +35.69 |
| O8 | -121.436 | -0.02 | +28.15 | +34.60 |
| O9 | -121.561 | +0.11 | +28.24 | +34.76 |
| O10 | -121.453 | 0.00 | +27.73 | +34.03 |
| O11 | -121.501 | +0.05 | +27.96 | +34.45 |
| O12 | -121.505 | +0.05 | +28.42 | +35.06 |

The Madelung potentials are Ewald sums over point charges at the other nuclei. A higher one binds electrons more tightly, but it leaves out the atom's own charge and the shapes of its neighbours, so it need not follow small shifts. Their energy, E = ½ Σ qV, is -15.33 eV per atom with the Bader charges and -23.49 with the nominal ones.

## Thermal expansion and heat capacity of polymorph S6

The phonons here are calculated in the learned interatomic potential that was used for the structure search.

A harmonic crystal doesn't expand. A real one does because its frequencies change with strain, so that straining it can lower the phonons' free energy at the cost of some elastic energy. Two routes are taken. The first expands to first order about the static structure, which gives every direction. The second finds the least of the free energy over several volumes, which also gives the bulk modulus against temperature, but it keeps the static shape of the cell at each volume. Neither includes the change of frequency that the phonons' own amplitudes bring.

### Polymorph S6

The structure (P1, 60 atoms) was taken from DFT and relaxed again in the learned potential, since phonons need a structure at rest in the forces that are used. Its volume went from 20.868 to 20.923 Å³ per atom, a change of 0.3%, and the furthest that an atom moved within the cell was 0.040 Å. The conventional cell is then a = 7.368, b = 11.330 and c = 15.642 Å, with α = 80.1°, β = 84.6° and γ = 77.9°.

The force constants come from moving each of the 60 atoms of the primitive cell by ±0.02 Å along three axes, in a supercell of 300 atoms whose shortest repeat is 18.8 Å. On a mesh of 10×6×4 wave vectors, which avoids Γ, the frequencies reach 24.35 THz and average 9.09 THz. The lowest is 0.31 THz, so none is imaginary.

The mesh's modes are spread as follows, per atom of the crystal. Each mode is divided among the elements by their shares of its kinetic energy.

| Frequency (THz) | All | O | Al | S | Cl | Ca |
| --- | --- | --- | --- | --- | --- | --- |
| 0.00 to 0.81 | 0.0085 | 0.0006 | 0.0010 | 0.0015 | 0.0028 | 0.0026 |
| 0.81 to 1.62 | 0.0758 | 0.0024 | 0.0041 | 0.0097 | 0.0364 | 0.0231 |
| 1.62 to 2.43 | 0.1800 | 0.0041 | 0.0069 | 0.0299 | 0.0836 | 0.0555 |
| 2.43 to 3.25 | 0.2128 | 0.0063 | 0.0104 | 0.0406 | 0.0806 | 0.0748 |
| 3.25 to 4.06 | 0.2200 | 0.0090 | 0.0156 | 0.0444 | 0.0883 | 0.0627 |
| 4.06 to 4.87 | 0.2001 | 0.0118 | 0.0211 | 0.0528 | 0.0669 | 0.0475 |
| 4.87 to 5.68 | 0.2219 | 0.0145 | 0.0261 | 0.0625 | 0.0691 | 0.0498 |
| 5.68 to 6.49 | 0.2210 | 0.0152 | 0.0265 | 0.0620 | 0.0609 | 0.0563 |
| 6.49 to 7.30 | 0.2132 | 0.0212 | 0.0303 | 0.0558 | 0.0446 | 0.0612 |
| 7.30 to 8.12 | 0.2224 | 0.0238 | 0.0265 | 0.0474 | 0.0459 | 0.0787 |
| 8.12 to 8.93 | 0.1549 | 0.0270 | 0.0248 | 0.0361 | 0.0168 | 0.0501 |
| 8.93 to 9.74 | 0.1104 | 0.0313 | 0.0239 | 0.0284 | 0.0030 | 0.0238 |
| 9.74 to 10.55 | 0.0796 | 0.0334 | 0.0180 | 0.0189 | 0.0005 | 0.0086 |
| 10.55 to 11.36 | 0.0729 | 0.0314 | 0.0224 | 0.0165 | 0.0002 | 0.0025 |
| 11.36 to 12.17 | 0.0497 | 0.0198 | 0.0161 | 0.0128 | 0.0001 | 0.0010 |
| 12.17 to 12.99 | 0.0396 | 0.0124 | 0.0143 | 0.0123 | 0.0000 | 0.0006 |
| 12.99 to 13.80 | 0.0281 | 0.0051 | 0.0146 | 0.0081 | 0.0000 | 0.0001 |
| 13.80 to 14.61 | 0.0364 | 0.0058 | 0.0205 | 0.0099 | 0.0000 | 0.0001 |
| 14.61 to 15.42 | 0.0489 | 0.0076 | 0.0286 | 0.0124 | 0.0001 | 0.0002 |
| 15.42 to 16.23 | 0.0306 | 0.0027 | 0.0225 | 0.0053 | 0.0000 | 0.0001 |
| 16.23 to 17.04 | 0.0900 | 0.0073 | 0.0693 | 0.0132 | 0.0000 | 0.0002 |
| 17.04 to 17.86 | 0.0589 | 0.0057 | 0.0417 | 0.0114 | 0.0000 | 0.0001 |
| 17.86 to 18.67 | 0.0244 | 0.0031 | 0.0155 | 0.0058 | 0.0000 | 0.0000 |
| 18.67 to 19.48 | 0.0111 | 0.0082 | 0.0028 | 0.0001 | 0.0000 | 0.0000 |
| 19.48 to 20.29 | 0.0722 | 0.0529 | 0.0189 | 0.0004 | 0.0000 | 0.0000 |
| 20.29 to 21.10 | 0.0767 | 0.0560 | 0.0202 | 0.0005 | 0.0000 | 0.0000 |
| 21.10 to 21.91 | 0.0539 | 0.0410 | 0.0126 | 0.0003 | 0.0000 | 0.0000 |
| 21.91 to 22.73 | 0.0722 | 0.0569 | 0.0149 | 0.0003 | 0.0000 | 0.0001 |
| 22.73 to 23.54 | 0.0744 | 0.0548 | 0.0190 | 0.0005 | 0.0000 | 0.0001 |
| 23.54 to 24.35 | 0.0394 | 0.0284 | 0.0107 | 0.0003 | 0.0000 | 0.0001 |

#### Heat capacity and entropy

With x = hν/kT, a mode adds k·x²eˣ/(eˣ − 1)² to the heat capacity, k[x/(eˣ − 1) − ln(1 − e⁻ˣ)] to the entropy, and hν/2 + kT ln(1 − e⁻ˣ) to the free energy. These are averaged over the mesh, and given per atom. The mean square frequency is 123.05 THz², which corresponds to a Debye temperature of (h/k)·√(5⟨ν²⟩/3) = 687 K.

| T (K) | Free energy (meV) | Energy (meV) | Entropy (k) | Cv (k) | Cv (J/(g K)) |
| --- | --- | --- | --- | --- | --- |
| 0 | 56.38 | 56.38 | 0.0000 | 0.0000 | 0.0000 |
| 30 | 56.31 | 56.55 | 0.0944 | 0.2249 | 0.0621 |
| 40 | 56.19 | 56.81 | 0.1803 | 0.3820 | 0.1055 |
| 50 | 55.99 | 57.21 | 0.2832 | 0.5475 | 0.1512 |
| 75 | 55.07 | 58.83 | 0.5819 | 0.9445 | 0.2608 |
| 100 | 53.47 | 61.24 | 0.9007 | 1.2751 | 0.3520 |
| 125 | 51.19 | 64.28 | 1.2145 | 1.5373 | 0.4245 |
| 150 | 48.25 | 67.82 | 1.5141 | 1.7475 | 0.4825 |
| 200 | 40.52 | 76.07 | 2.0627 | 2.0622 | 0.5694 |
| 250 | 30.57 | 85.46 | 2.5479 | 2.2827 | 0.6303 |
| 300 | 18.64 | 95.65 | 2.9789 | 2.4406 | 0.6739 |
| 350 | 4.96 | 106.43 | 3.3642 | 2.5555 | 0.7056 |
| 400 | −10.29 | 117.63 | 3.7112 | 2.6404 | 0.7290 |
| 450 | −26.97 | 129.15 | 4.0261 | 2.7043 | 0.7467 |
| 500 | −44.95 | 140.91 | 4.3136 | 2.7533 | 0.7602 |
| 600 | −84.37 | 164.96 | 4.8222 | 2.8216 | 0.7791 |
| 700 | −127.85 | 189.47 | 5.2606 | 2.8656 | 0.7912 |
| 800 | −174.88 | 214.30 | 5.6454 | 2.8954 | 0.7994 |
| 900 | −225.03 | 239.35 | 5.9877 | 2.9164 | 0.8052 |
| 1000 | −277.98 | 264.55 | 6.2958 | 2.9317 | 0.8094 |

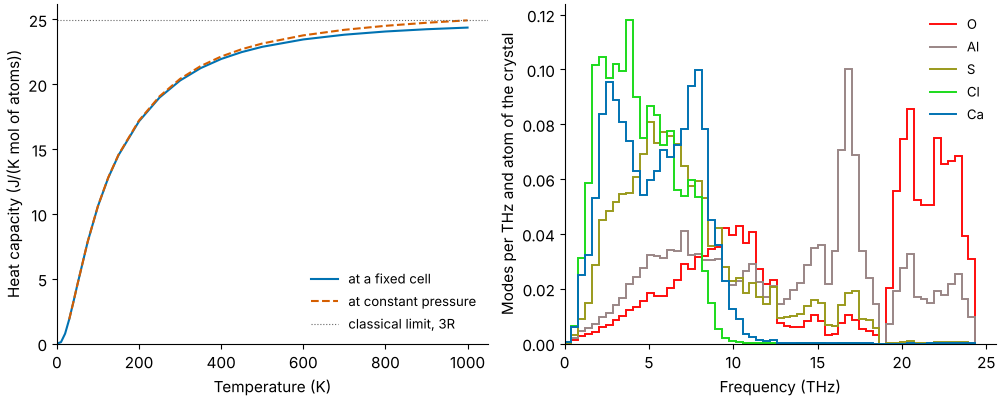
The lattice's heat capacity in S6 (left), and the density of the phonons from which it comes, divided among the elements by their shares of each mode's kinetic energy (right).

#### Stiffness

The cell was strained by ±0.6% in each of the six Voigt directions, with shears as engineering strains, and its atoms were relaxed each time. x, y and z are the Cartesian axes in which the conventional cell's unit vectors are a = (1.000, 0.000, 0.000), b = (0.209, 0.978, 0.000), c = (0.095, 0.156, 0.983). Stresses are in GPa, and positive in tension.

| Strain | xx | yy | zz | yz | xz | xy | Energy (meV/atom) | Largest shift (Å) |
| --- | --- | --- | --- | --- | --- | --- | --- | --- |
| +xx | 0.587 | 0.125 | 0.081 | −0.008 | −0.020 | 0.016 | 0.231 | 0.039 |
| −xx | −0.598 | −0.128 | −0.083 | 0.007 | 0.019 | −0.021 | 0.234 | 0.045 |
| +yy | 0.124 | 0.498 | 0.095 | −0.012 | 0.001 | −0.022 | 0.196 | 0.041 |
| −yy | −0.130 | −0.507 | −0.101 | 0.009 | −0.002 | 0.019 | 0.198 | 0.038 |
| +zz | 0.080 | 0.098 | 0.281 | −0.001 | −0.012 | −0.009 | 0.111 | 0.053 |
| −zz | −0.085 | −0.099 | −0.294 | −0.002 | 0.008 | 0.009 | 0.114 | 0.050 |
| +yz | −0.008 | −0.010 | −0.001 | 0.070 | 0.001 | −0.008 | 0.028 | 0.020 |
| −yz | 0.008 | 0.011 | −0.001 | −0.072 | −0.002 | 0.007 | 0.028 | 0.018 |
| +xz | −0.020 | 0.002 | −0.011 | 0.002 | 0.077 | −0.011 | 0.030 | 0.035 |
| −xz | 0.018 | −0.001 | 0.010 | −0.001 | −0.078 | 0.011 | 0.030 | 0.033 |
| +xy | 0.019 | −0.021 | −0.009 | −0.008 | −0.011 | 0.169 | 0.066 | 0.023 |
| −xy | −0.018 | 0.020 | 0.009 | 0.007 | 0.011 | −0.169 | 0.066 | 0.020 |

Each column of the stiffness is the difference between two such stresses over 0.012. So C₁₁ = (0.587 − (−0.598))/0.012 = 98.8 GPa. Making the matrix symmetric and giving it the relaxed structure's symmetry changes no entry by more than 0.1 GPa.

| C (GPa) | xx | yy | zz | yz | xz | xy |
| --- | --- | --- | --- | --- | --- | --- |
| xx | 98.8 | 21.1 | 13.7 | −1.3 | −3.2 | 3.1 |
| yy | 21.1 | 83.8 | 16.4 | −1.7 | 0.2 | −3.4 |
| zz | 13.7 | 16.4 | 47.9 | 0.0 | −1.7 | −1.5 |
| yz | −1.3 | −1.7 | 0.0 | 11.8 | 0.3 | −1.2 |
| xz | −3.2 | 0.2 | −1.7 | 0.3 | 12.9 | −1.8 |
| xy | 3.1 | −3.4 | −1.5 | −1.2 | −1.8 | 28.1 |

Its least eigenvalue is 11.7 GPa, so it resists every strain. Its inverse is the compliance S, and one over the sum of S's upper left nine entries is the static bulk modulus under even pressure, 33.0 GPa.

#### Grüneisen parameters

The force constants were calculated again in each of the twelve strained cells. A mode with eigenvector e and angular frequency ω then has γᵢ = −⟨e|∂D/∂εᵢ|e⟩/(2ω²) = −∂ln ω/∂εᵢ, where D is the dynamical matrix, and its volume parameter is the mean of γ along x, y and z. The optical modes at Γ are these. Modes within 0.005 THz share their mean. No separate long-range electric term is added to the phonons, so the splitting of longitudinal from transverse optical modes is missing at Γ and rough near it.

| Mode | THz | Mostly | γ xx | γ yy | γ zz | γ volume |
| --- | --- | --- | --- | --- | --- | --- |
| 4 | 0.87 | Cl 40% | −6.83 | −4.11 | −5.58 | −5.51 |
| 5 | 1.10 | Cl 65% | 6.61 | 0.98 | 8.32 | 5.30 |
| 6 | 1.42 | Cl 50% | 1.15 | −0.10 | 1.67 | 0.91 |
| 7 | 1.49 | Cl 49% | 1.46 | 0.82 | 0.29 | 0.86 |
| 8 | 1.57 | Cl 67% | 0.41 | 0.00 | 1.09 | 0.50 |
| 9 | 1.74 | Ca 37% | 4.17 | −0.08 | 0.53 | 1.54 |
| 10 | 1.77 | Cl 54% | −0.72 | 1.74 | −1.17 | −0.05 |
| 11 | 1.91 | Cl 37% | 1.38 | −1.18 | 0.88 | 0.36 |
| 12 | 1.95 | Cl 46% | 0.48 | 0.11 | −0.81 | −0.07 |
| 13 | 2.08 | Cl 41% | 1.57 | 0.00 | −0.06 | 0.50 |
| 14 | 2.14 | Cl 63% | 2.40 | 0.20 | 3.76 | 2.12 |
| 15 | 2.21 | Cl 45% | 0.20 | 0.91 | 0.12 | 0.41 |
| 16 | 2.27 | Cl 40% | 2.48 | 2.94 | 1.83 | 2.42 |
| 17 | 2.36 | Ca 41% | 1.57 | 0.09 | 0.07 | 0.58 |
| 18 | 2.41 | Cl 39% | 1.43 | 0.48 | 1.33 | 1.08 |
| 19 | 2.49 | Cl 34% | 0.75 | −0.20 | 0.44 | 0.33 |
| 20 | 2.64 | Cl 41% | 0.86 | 2.08 | 0.41 | 1.12 |
| 21 | 2.66 | Ca 41% | 0.75 | 1.23 | 0.26 | 0.75 |
| 22 | 2.71 | Cl 41% | 2.06 | 0.61 | 0.64 | 1.10 |
| 23 | 2.75 | Cl 39% | 0.86 | 1.03 | 0.20 | 0.70 |
| 24 | 2.83 | Ca 42% | 0.81 | 1.80 | 0.46 | 1.02 |
| 25 | 2.91 | Ca 47% | 0.46 | 0.96 | 0.07 | 0.50 |
| 26 | 2.97 | Ca 40% | 1.42 | 0.24 | −0.20 | 0.49 |
| 27 | 3.10 | Cl 39% | 1.65 | 1.44 | 0.52 | 1.20 |
| 28 | 3.14 | Cl 46% | 1.53 | 0.76 | 0.59 | 0.96 |
| 29 | 3.19 | Cl 41% | 1.93 | 0.55 | 0.66 | 1.04 |
| 30 | 3.30 | Cl 56% | 1.49 | 0.91 | 1.05 | 1.15 |
| 31 | 3.35 | Cl 39% | 0.87 | 0.80 | 0.58 | 0.75 |
| 32 | 3.40 | Cl 40% | 1.04 | 0.81 | 0.62 | 0.82 |
| 33 | 3.42 | Ca 41% | 0.69 | 0.25 | 0.37 | 0.44 |
| 34 | 3.54 | Cl 35% | 1.07 | 0.80 | 0.19 | 0.69 |
| 35 | 3.64 | Cl 48% | 1.37 | 0.82 | −0.06 | 0.71 |
| 36 | 3.72 | Cl 53% | 1.25 | 0.90 | 0.42 | 0.86 |
| 37 | 3.75 | Cl 46% | 1.15 | 1.08 | 0.34 | 0.86 |
| 38 | 3.78 | Cl 47% | 1.07 | 0.94 | 0.31 | 0.77 |
| 39 | 3.86 | Cl 57% | 0.96 | 0.91 | 0.65 | 0.84 |
| 40 | 3.89 | Cl 66% | 1.23 | 1.72 | 0.87 | 1.28 |
| 41 | 3.96 | Cl 43% | 1.07 | 0.91 | 0.69 | 0.89 |
| 42 | 4.02 | Cl 39% | 2.28 | 0.96 | 1.37 | 1.54 |
| 43 | 4.08 | Cl 41% | 1.25 | 0.80 | 0.69 | 0.92 |
| 44 | 4.12 | Cl 42% | 1.02 | 0.77 | 0.51 | 0.77 |
| 45 | 4.26 | Cl 32% | 0.78 | 0.90 | 0.31 | 0.66 |
| 46 | 4.29 | S 32% | 1.38 | 1.06 | 0.40 | 0.94 |
| 47 | 4.39 | Cl 31% | 1.04 | 0.59 | 0.60 | 0.74 |
| 48 | 4.43 | Cl 37% | 1.22 | 0.67 | 0.65 | 0.84 |
| 49 | 4.48 | S 43% | 0.73 | 0.99 | 0.21 | 0.64 |
| 50 | 4.51 | Cl 38% | 0.53 | 0.68 | 0.32 | 0.51 |
| 51 | 4.71 | Cl 34% | 1.03 | 0.74 | 0.68 | 0.82 |
| 52 | 4.77 | S 31% | 1.71 | 0.65 | 0.56 | 0.98 |
| 53 | 4.81 | S 38% | 0.69 | 1.23 | 0.40 | 0.78 |
| 54 | 4.87 | Ca 31% | 0.56 | 1.21 | 0.34 | 0.70 |
| 55 | 4.91 | Cl 48% | 1.72 | 0.65 | 0.69 | 1.02 |
| 56 | 4.96 | S 42% | 0.60 | 0.72 | 0.41 | 0.58 |
| 57 | 5.10 | S 39% | 0.72 | 0.82 | 0.74 | 0.76 |
| 58 | 5.15 | Cl 40% | 0.97 | 0.98 | 0.97 | 0.97 |
| 59 | 5.17 | Cl 41% | 1.26 | 0.99 | 0.96 | 1.07 |
| 60 | 5.19 | S 41% | 0.63 | 0.89 | 0.34 | 0.62 |
| 61 | 5.22 | Ca 28% | 0.73 | 0.65 | 0.38 | 0.59 |
| 62 | 5.30 | S 32% | 0.65 | 0.82 | 0.35 | 0.61 |
| 63 | 5.38 | Al 29% | 0.34 | 0.67 | 0.21 | 0.40 |
| 64 | 5.46 | Cl 36% | 0.98 | 0.94 | 0.71 | 0.87 |
| 65 | 5.50 | Cl 36% | 1.29 | 0.94 | 1.11 | 1.11 |
| 66 | 5.55 | Ca 29% | 0.93 | 1.03 | 0.56 | 0.84 |
| 67 | 5.57 | S 34% | 1.12 | 0.73 | 0.75 | 0.87 |
| 68 | 5.70 | S 29% | 0.83 | 0.75 | 0.84 | 0.80 |
| 69 | 5.72 | S 28% | 0.60 | 0.58 | 0.44 | 0.54 |
| 70 | 5.78 | S 32% | 0.51 | 0.46 | 0.46 | 0.48 |
| 71 | 5.84 | Cl 32% | 1.04 | 0.84 | 0.66 | 0.85 |
| 72 | 5.88 | Ca 30% | 0.93 | 1.04 | 0.50 | 0.82 |
| 73 | 5.89 | Ca 30% | 0.62 | 0.66 | 0.71 | 0.66 |
| 74 | 6.06 | Cl 31% | 0.35 | 0.40 | 0.54 | 0.43 |
| 75 | 6.11 | Ca 41% | 1.15 | 0.78 | 0.94 | 0.95 |
| 76 | 6.13 | Ca 27% | 1.08 | 0.35 | 0.62 | 0.68 |
| 77 | 6.18 | S 34% | 0.56 | 0.86 | 0.66 | 0.69 |
| 78 | 6.20 | Cl 37% | 0.71 | 0.84 | 0.77 | 0.77 |
| 79 | 6.28 | Cl 35% | 0.74 | 0.72 | 0.87 | 0.77 |
| 80 | 6.35 | S 29% | 0.60 | 0.11 | 0.53 | 0.41 |
| 81 | 6.36 | S 31% | 0.83 | 0.85 | 0.92 | 0.86 |
| 82 | 6.44 | Cl 29% | 0.73 | 0.10 | 0.64 | 0.49 |
| 83 | 6.46 | Al 37% | 0.63 | −0.21 | 0.23 | 0.22 |
| 84 | 6.52 | S 34% | 0.40 | 0.65 | 0.32 | 0.46 |
| 85 | 6.60 | Ca 34% | 1.31 | 0.68 | 0.82 | 0.94 |
| 86 | 6.83 | Ca 35% | 0.87 | 0.71 | 0.76 | 0.78 |
| 87 | 6.93 | Ca 41% | 0.73 | 0.78 | 0.69 | 0.74 |
| 88 | 7.01 | Ca 38% | 1.17 | 0.88 | 1.38 | 1.14 |
| 89 | 7.02 | Ca 42% | 0.81 | 1.05 | 1.68 | 1.18 |
| 90 | 7.15 | Cl 38% | 0.78 | 0.66 | 1.14 | 0.86 |
| 91 | 7.20 | Ca 30% | 0.82 | 0.74 | 0.93 | 0.83 |
| 92 | 7.28 | O 24% | 0.72 | 0.48 | 0.74 | 0.64 |
| 93 | 7.30 | S 37% | 0.80 | 1.10 | 0.58 | 0.83 |
| 94 | 7.37 | Cl 35% | 1.22 | 1.42 | 1.31 | 1.31 |
| 95 | 7.46 | Ca 34% | 0.92 | 0.79 | 0.75 | 0.82 |
| 96 | 7.52 | Ca 33% | 0.74 | 0.87 | 0.86 | 0.82 |
| 97 | 7.58 | Ca 36% | 1.15 | 1.14 | 1.19 | 1.16 |
| 98 | 7.63 | Ca 41% | 1.42 | 1.17 | 1.28 | 1.29 |
| 99 | 7.68 | Ca 41% | 0.95 | 0.93 | 1.31 | 1.06 |
| 100 | 7.72 | Ca 39% | 0.85 | 0.88 | 1.15 | 0.96 |
| 101 | 7.82 | Ca 44% | 1.22 | 1.10 | 1.20 | 1.17 |
| 102 | 7.85 | Ca 38% | 0.87 | 0.80 | 0.65 | 0.77 |
| 103 | 7.89 | Ca 39% | 0.66 | 0.61 | 0.62 | 0.63 |
| 104 | 7.96 | Ca 43% | 0.86 | 0.74 | 1.07 | 0.89 |
| 105 | 8.05 | S 34% | 0.70 | 0.73 | 0.65 | 0.69 |
| 106 | 8.08 | Ca 27% | 0.20 | 0.40 | 0.56 | 0.38 |
| 107 | 8.14 | Ca 36% | 0.80 | 0.74 | 0.70 | 0.75 |
| 108 | 8.20 | Ca 38% | 0.93 | 0.70 | 0.78 | 0.80 |
| 109 | 8.22 | Ca 48% | 0.80 | 0.67 | 0.62 | 0.70 |
| 110 | 8.35 | Ca 42% | 1.01 | 0.88 | 0.96 | 0.95 |
| 111 | 8.41 | O 31% | 0.47 | 0.81 | 0.60 | 0.63 |
| 112 | 8.46 | Ca 38% | 0.63 | 0.59 | 0.66 | 0.63 |
| 113 | 8.54 | O 43% | 0.57 | 0.36 | 0.39 | 0.44 |
| 114 | 8.71 | Ca 41% | 0.90 | 0.66 | 0.63 | 0.73 |
| 115 | 8.79 | S 33% | 0.82 | 0.68 | 0.52 | 0.68 |
| 116 | 9.07 | Al 36% | 0.38 | 0.48 | 0.41 | 0.43 |
| 117 | 9.08 | Al 42% | −0.03 | 0.08 | 0.13 | 0.06 |
| 118 | 9.12 | Al 54% | −0.01 | 0.26 | 0.19 | 0.15 |
| 119 | 9.28 | Ca 34% | 0.72 | 0.41 | 0.32 | 0.48 |
| 120 | 9.42 | S 34% | 0.43 | 0.38 | 0.32 | 0.38 |
| 121 | 9.65 | O 43% | 0.04 | −0.02 | 0.20 | 0.07 |
| 122 | 9.83 | Al 47% | −0.09 | 0.20 | 0.12 | 0.08 |
| 123 | 9.94 | O 57% | −0.12 | 0.05 | 0.09 | 0.01 |
| 124 | 10.01 | O 38% | 0.07 | −0.26 | 0.10 | −0.03 |
| 125 | 10.08 | O 54% | 0.01 | 0.23 | 0.15 | 0.13 |
| 126 | 10.14 | O 46% | 0.04 | 0.13 | 0.11 | 0.09 |
| 127 | 10.32 | O 41% | 0.09 | 0.08 | 0.07 | 0.08 |
| 128 | 10.39 | O 55% | 0.06 | 0.35 | 0.16 | 0.19 |
| 129 | 10.60 | Al 62% | 0.22 | 0.17 | 0.00 | 0.13 |
| 130 | 10.70 | Al 36% | 0.21 | 0.23 | 0.04 | 0.16 |
| 131 | 11.21 | O 49% | 0.17 | 0.16 | 0.24 | 0.19 |
| 132 | 11.27 | O 42% | 0.22 | 0.22 | 0.15 | 0.20 |
| 133 | 11.54 | O 41% | 0.33 | 0.41 | 0.29 | 0.35 |
| 134 | 11.57 | O 54% | 0.21 | 0.40 | 0.33 | 0.31 |
| 135 | 12.45 | O 43% | 0.22 | 0.12 | 0.17 | 0.17 |
| 136 | 12.96 | Al 54% | 0.20 | 0.14 | 0.43 | 0.26 |
| 137 | 13.06 | Al 50% | 0.25 | 0.23 | 0.45 | 0.31 |
| 138 | 13.25 | Al 53% | 0.27 | 0.31 | 0.32 | 0.30 |
| 139 | 13.34 | Al 52% | 0.39 | 0.21 | 0.30 | 0.30 |
| 140 | 13.81 | Al 55% | 0.40 | 0.32 | 0.18 | 0.30 |
| 141 | 14.21 | Al 52% | 0.48 | 0.40 | 0.38 | 0.42 |
| 142 | 14.37 | Al 44% | 0.54 | 0.37 | 0.38 | 0.43 |
| 143 | 14.42 | Al 55% | 0.29 | 0.34 | 0.19 | 0.27 |
| 144 | 15.34 | Al 59% | 0.33 | 0.17 | 0.30 | 0.27 |
| 145 | 15.75 | Al 71% | 0.52 | 0.48 | 0.39 | 0.46 |
| 146 | 16.38 | Al 75% | 0.42 | 0.17 | 0.30 | 0.30 |
| 147 | 16.51 | Al 73% | 0.46 | 0.45 | 0.13 | 0.35 |
| 148 | 16.73 | Al 79% | 0.48 | 0.40 | 0.17 | 0.35 |
| 149 | 16.85 | Al 77% | 0.48 | 0.43 | 0.27 | 0.40 |
| 150 | 17.01 | Al 86% | 0.38 | 0.34 | 0.21 | 0.31 |
| 151 | 17.02 | Al 77% | 0.65 | 0.49 | 0.32 | 0.49 |
| 152 | 17.25 | Al 71% | 0.43 | 0.38 | 0.16 | 0.32 |
| 153 | 17.38 | Al 73% | 0.45 | 0.45 | 0.16 | 0.35 |
| 154 | 17.65 | Al 71% | 0.55 | 0.56 | 0.16 | 0.42 |
| 155 | 18.02 | Al 67% | 0.60 | 0.54 | 0.11 | 0.42 |
| 156 | 18.48 | Al 62% | 0.54 | 0.44 | 0.06 | 0.35 |
| 157 | 19.38 | O 72% | 0.86 | 0.90 | 0.35 | 0.70 |
| 158 | 19.78 | O 72% | 1.02 | 0.89 | 0.32 | 0.74 |
| 159 | 19.89 | O 71% | 0.76 | 0.78 | 0.04 | 0.53 |
| 160 | 19.98 | O 76% | 0.97 | 1.21 | 0.36 | 0.84 |
| 161 | 20.16 | O 70% | 0.89 | 0.78 | 0.21 | 0.63 |
| 162 | 20.33 | O 72% | 0.95 | 0.93 | 0.18 | 0.69 |
| 163 | 20.43 | O 67% | 0.83 | 0.80 | 0.01 | 0.55 |
| 164 | 20.64 | O 74% | 1.04 | 1.00 | 0.24 | 0.76 |
| 165 | 20.73 | O 75% | 0.93 | 0.86 | 0.20 | 0.66 |
| 166 | 20.86 | O 73% | 0.89 | 1.02 | 0.14 | 0.68 |
| 167 | 21.30 | O 76% | 1.05 | 1.00 | 0.16 | 0.74 |
| 168 | 21.44 | O 78% | 1.10 | 0.84 | 0.16 | 0.70 |
| 169 | 21.52 | O 74% | 0.90 | 1.02 | 0.10 | 0.67 |
| 170 | 21.99 | O 81% | 0.87 | 0.77 | 0.02 | 0.55 |
| 171 | 22.16 | O 85% | 1.02 | 0.95 | 0.11 | 0.70 |
| 172 | 22.26 | O 78% | 0.98 | 0.79 | 0.14 | 0.63 |
| 173 | 22.61 | O 82% | 0.88 | 0.95 | 0.13 | 0.65 |
| 174 | 22.78 | O 76% | 0.95 | 0.75 | 0.16 | 0.62 |
| 175 | 23.02 | O 76% | 1.01 | 0.79 | 0.15 | 0.65 |
| 176 | 23.24 | O 71% | 0.81 | 0.79 | 0.11 | 0.57 |
| 177 | 23.34 | O 75% | 0.89 | 0.85 | 0.20 | 0.65 |
| 178 | 23.52 | O 72% | 0.89 | 0.81 | 0.18 | 0.63 |
| 179 | 23.79 | O 69% | 0.82 | 0.76 | 0.11 | 0.57 |
| 180 | 24.37 | O 75% | 0.95 | 0.96 | 0.10 | 0.67 |

Over the whole mesh, with the branches numbered by frequency at each wave vector:

| Branch | Range (THz) | Mean γ | Its standard deviation | Heat capacity at 300 K (k) | Mostly |
| --- | --- | --- | --- | --- | --- |
| 1 | 0.31 to 1.09 | −2.37 | 2.20 | 0.998 | Cl 39% |
| 2 | 0.37 to 1.49 | 0.42 | 1.07 | 0.997 | Cl 46% |
| 3 | 0.51 to 1.63 | 0.65 | 1.23 | 0.996 | Cl 49% |
| 4 | 0.89 to 1.73 | 1.17 | 1.36 | 0.996 | Cl 51% |
| 5 | 1.10 to 1.82 | 1.21 | 1.01 | 0.995 | Cl 49% |
| 6 | 1.27 to 1.89 | 0.98 | 0.70 | 0.994 | Cl 51% |
| 7 | 1.36 to 1.94 | 0.91 | 0.60 | 0.993 | Cl 53% |
| 8 | 1.58 to 2.03 | 0.83 | 0.46 | 0.993 | Cl 57% |
| 9 | 1.70 to 2.08 | 0.78 | 0.46 | 0.992 | Cl 53% |
| 10 | 1.77 to 2.16 | 0.85 | 0.42 | 0.992 | Cl 48% |
| 11 | 1.89 to 2.22 | 1.03 | 0.48 | 0.991 | Cl 46% |
| 12 | 1.95 to 2.28 | 0.68 | 0.47 | 0.990 | Cl 43% |
| 13 | 2.06 to 2.34 | 0.96 | 0.44 | 0.990 | Cl 42% |
| 14 | 2.10 to 2.41 | 0.97 | 0.40 | 0.989 | Cl 40% |
| 15 | 2.18 to 2.47 | 0.90 | 0.42 | 0.988 | Cl 38% |
| 16 | 2.25 to 2.54 | 0.98 | 0.45 | 0.988 | Cl 39% |
| 17 | 2.32 to 2.60 | 0.90 | 0.39 | 0.987 | Ca 37% |
| 18 | 2.40 to 2.65 | 0.92 | 0.34 | 0.986 | Ca 37% |
| 19 | 2.47 to 2.72 | 0.82 | 0.28 | 0.986 | Cl 37% |
| 20 | 2.54 to 2.76 | 0.83 | 0.34 | 0.985 | Ca 37% |
| 21 | 2.62 to 2.84 | 0.77 | 0.28 | 0.984 | Cl 38% |
| 22 | 2.68 to 2.88 | 0.80 | 0.32 | 0.983 | Cl 38% |
| 23 | 2.74 to 2.95 | 0.72 | 0.30 | 0.983 | Cl 38% |
| 24 | 2.79 to 3.01 | 0.73 | 0.26 | 0.982 | Cl 38% |
| 25 | 2.83 to 3.08 | 0.69 | 0.20 | 0.981 | Cl 37% |
| 26 | 2.92 to 3.14 | 0.68 | 0.19 | 0.980 | Cl 38% |
| 27 | 2.99 to 3.21 | 0.69 | 0.20 | 0.980 | Cl 39% |
| 28 | 3.09 to 3.28 | 0.67 | 0.18 | 0.979 | Cl 40% |
| 29 | 3.17 to 3.31 | 0.69 | 0.18 | 0.978 | Cl 39% |
| 30 | 3.23 to 3.38 | 0.70 | 0.19 | 0.977 | Cl 41% |
| 31 | 3.30 to 3.41 | 0.74 | 0.20 | 0.976 | Cl 38% |
| 32 | 3.36 to 3.48 | 0.75 | 0.18 | 0.975 | Cl 37% |
| 33 | 3.42 to 3.56 | 0.74 | 0.15 | 0.974 | Cl 35% |
| 34 | 3.48 to 3.61 | 0.77 | 0.19 | 0.973 | Cl 36% |
| 35 | 3.57 to 3.69 | 0.81 | 0.17 | 0.972 | Cl 40% |
| 36 | 3.64 to 3.74 | 0.75 | 0.17 | 0.971 | Cl 40% |
| 37 | 3.70 to 3.81 | 0.75 | 0.16 | 0.971 | Cl 41% |
| 38 | 3.74 to 3.87 | 0.76 | 0.16 | 0.970 | Cl 42% |
| 39 | 3.79 to 3.96 | 0.83 | 0.17 | 0.969 | Cl 43% |
| 40 | 3.86 to 4.00 | 0.93 | 0.23 | 0.968 | Cl 46% |
| 41 | 3.91 to 4.07 | 0.91 | 0.19 | 0.967 | Cl 43% |
| 42 | 3.94 to 4.16 | 0.90 | 0.19 | 0.966 | Cl 41% |
| 43 | 4.02 to 4.20 | 0.83 | 0.15 | 0.965 | Cl 38% |
| 44 | 4.06 to 4.30 | 0.87 | 0.18 | 0.964 | Cl 40% |
| 45 | 4.14 to 4.37 | 0.85 | 0.15 | 0.963 | Cl 35% |
| 46 | 4.18 to 4.44 | 0.82 | 0.17 | 0.962 | Cl 33% |
| 47 | 4.23 to 4.52 | 0.81 | 0.17 | 0.960 | Cl 34% |
| 48 | 4.32 to 4.57 | 0.79 | 0.17 | 0.959 | Cl 34% |
| 49 | 4.38 to 4.64 | 0.77 | 0.11 | 0.958 | Cl 31% |
| 50 | 4.48 to 4.71 | 0.80 | 0.13 | 0.957 | Cl 31% |
| 51 | 4.53 to 4.78 | 0.79 | 0.13 | 0.955 | S 30% |
| 52 | 4.60 to 4.84 | 0.80 | 0.14 | 0.954 | Cl 30% |
| 53 | 4.65 to 4.89 | 0.81 | 0.17 | 0.953 | Cl 32% |
| 54 | 4.76 to 4.95 | 0.81 | 0.12 | 0.951 | Cl 31% |
| 55 | 4.83 to 5.03 | 0.81 | 0.14 | 0.950 | Cl 33% |
| 56 | 4.86 to 5.05 | 0.82 | 0.13 | 0.949 | Cl 33% |
| 57 | 4.94 to 5.13 | 0.80 | 0.16 | 0.948 | Cl 30% |
| 58 | 4.99 to 5.17 | 0.81 | 0.14 | 0.946 | Cl 31% |
| 59 | 5.09 to 5.23 | 0.81 | 0.17 | 0.945 | S 31% |
| 60 | 5.15 to 5.29 | 0.88 | 0.18 | 0.944 | Cl 31% |
| 61 | 5.19 to 5.35 | 0.83 | 0.16 | 0.943 | S 30% |
| 62 | 5.25 to 5.41 | 0.80 | 0.16 | 0.941 | Cl 31% |
| 63 | 5.32 to 5.46 | 0.80 | 0.14 | 0.940 | Cl 32% |
| 64 | 5.38 to 5.55 | 0.81 | 0.16 | 0.939 | Cl 32% |
| 65 | 5.48 to 5.62 | 0.81 | 0.14 | 0.937 | Cl 31% |
| 66 | 5.55 to 5.69 | 0.80 | 0.17 | 0.936 | Cl 30% |
| 67 | 5.58 to 5.73 | 0.75 | 0.15 | 0.935 | Cl 31% |
| 68 | 5.64 to 5.78 | 0.74 | 0.15 | 0.933 | Cl 29% |
| 69 | 5.69 to 5.82 | 0.74 | 0.14 | 0.932 | S 29% |
| 70 | 5.74 to 5.89 | 0.78 | 0.14 | 0.931 | S 30% |
| 71 | 5.81 to 5.96 | 0.79 | 0.13 | 0.930 | S 29% |
| 72 | 5.83 to 6.03 | 0.67 | 0.13 | 0.928 | S 29% |
| 73 | 5.90 to 6.08 | 0.67 | 0.10 | 0.927 | S 29% |
| 74 | 5.97 to 6.14 | 0.68 | 0.13 | 0.925 | Ca 27% |
| 75 | 6.03 to 6.19 | 0.65 | 0.13 | 0.923 | S 27% |
| 76 | 6.12 to 6.26 | 0.68 | 0.12 | 0.922 | Cl 29% |
| 77 | 6.18 to 6.33 | 0.64 | 0.14 | 0.921 | Cl 29% |
| 78 | 6.22 to 6.43 | 0.63 | 0.11 | 0.919 | Cl 29% |
| 79 | 6.27 to 6.48 | 0.59 | 0.15 | 0.917 | S 28% |
| 80 | 6.33 to 6.54 | 0.62 | 0.16 | 0.916 | S 28% |
| 81 | 6.35 to 6.61 | 0.69 | 0.12 | 0.915 | S 29% |
| 82 | 6.40 to 6.67 | 0.74 | 0.13 | 0.913 | S 29% |
| 83 | 6.47 to 6.73 | 0.70 | 0.15 | 0.911 | S 29% |
| 84 | 6.52 to 6.79 | 0.68 | 0.16 | 0.910 | S 29% |
| 85 | 6.60 to 6.93 | 0.65 | 0.18 | 0.908 | S 28% |
| 86 | 6.74 to 7.01 | 0.67 | 0.14 | 0.906 | Ca 29% |
| 87 | 6.79 to 7.04 | 0.73 | 0.15 | 0.905 | Ca 31% |
| 88 | 6.89 to 7.08 | 0.79 | 0.19 | 0.903 | Ca 31% |
| 89 | 6.92 to 7.12 | 0.80 | 0.26 | 0.901 | Ca 31% |
| 90 | 6.98 to 7.18 | 0.84 | 0.22 | 0.900 | Ca 30% |
| 91 | 7.05 to 7.25 | 0.80 | 0.23 | 0.898 | Ca 28% |
| 92 | 7.09 to 7.29 | 0.84 | 0.22 | 0.896 | Ca 29% |
| 93 | 7.18 to 7.36 | 0.85 | 0.26 | 0.895 | Ca 29% |
| 94 | 7.21 to 7.46 | 0.91 | 0.22 | 0.893 | Ca 32% |
| 95 | 7.27 to 7.51 | 0.91 | 0.19 | 0.891 | Ca 33% |
| 96 | 7.30 to 7.60 | 0.97 | 0.22 | 0.890 | Ca 33% |
| 97 | 7.40 to 7.63 | 1.04 | 0.22 | 0.888 | Ca 37% |
| 98 | 7.44 to 7.68 | 0.97 | 0.20 | 0.886 | Ca 35% |
| 99 | 7.51 to 7.74 | 0.93 | 0.19 | 0.885 | Ca 36% |
| 100 | 7.57 to 7.81 | 0.91 | 0.15 | 0.883 | Ca 35% |
| 101 | 7.63 to 7.86 | 0.90 | 0.16 | 0.881 | Ca 35% |
| 102 | 7.70 to 7.91 | 0.90 | 0.17 | 0.880 | Ca 35% |
| 103 | 7.79 to 7.96 | 0.92 | 0.17 | 0.878 | Ca 36% |
| 104 | 7.85 to 8.01 | 0.88 | 0.20 | 0.876 | Ca 37% |
| 105 | 7.90 to 8.09 | 0.87 | 0.15 | 0.875 | Ca 38% |
| 106 | 7.96 to 8.15 | 0.82 | 0.16 | 0.873 | Ca 37% |
| 107 | 8.00 to 8.21 | 0.77 | 0.15 | 0.871 | Ca 36% |
| 108 | 8.08 to 8.31 | 0.76 | 0.13 | 0.869 | Ca 37% |
| 109 | 8.14 to 8.39 | 0.69 | 0.15 | 0.867 | Ca 35% |
| 110 | 8.19 to 8.47 | 0.64 | 0.14 | 0.865 | Ca 35% |
| 111 | 8.31 to 8.53 | 0.63 | 0.13 | 0.862 | Ca 34% |
| 112 | 8.38 to 8.62 | 0.63 | 0.13 | 0.859 | Ca 34% |
| 113 | 8.47 to 8.69 | 0.57 | 0.16 | 0.857 | Ca 32% |
| 114 | 8.57 to 8.78 | 0.50 | 0.16 | 0.854 | Ca 28% |
| 115 | 8.64 to 8.93 | 0.47 | 0.19 | 0.851 | Ca 26% |
| 116 | 8.70 to 9.03 | 0.47 | 0.19 | 0.847 | Ca 25% |
| 117 | 8.83 to 9.14 | 0.42 | 0.15 | 0.844 | S 26% |
| 118 | 8.97 to 9.32 | 0.46 | 0.21 | 0.840 | S 29% |
| 119 | 9.06 to 9.40 | 0.48 | 0.21 | 0.837 | S 30% |
| 120 | 9.10 to 9.49 | 0.31 | 0.15 | 0.833 | O 29% |
| 121 | 9.22 to 9.68 | 0.24 | 0.15 | 0.829 | O 32% |
| 122 | 9.42 to 9.87 | 0.17 | 0.14 | 0.825 | O 37% |
| 123 | 9.53 to 9.98 | 0.12 | 0.08 | 0.819 | O 38% |
| 124 | 9.70 to 10.11 | 0.09 | 0.06 | 0.814 | O 38% |
| 125 | 9.91 to 10.41 | 0.13 | 0.08 | 0.808 | O 44% |
| 126 | 10.03 to 10.58 | 0.11 | 0.07 | 0.803 | O 42% |
| 127 | 10.09 to 10.69 | 0.12 | 0.08 | 0.797 | O 46% |
| 128 | 10.28 to 10.86 | 0.11 | 0.06 | 0.792 | O 44% |
| 129 | 10.48 to 11.10 | 0.15 | 0.09 | 0.785 | O 43% |
| 130 | 10.66 to 11.16 | 0.17 | 0.07 | 0.779 | O 41% |
| 131 | 10.95 to 11.46 | 0.20 | 0.06 | 0.771 | O 44% |
| 132 | 11.12 to 11.65 | 0.22 | 0.06 | 0.765 | O 40% |
| 133 | 11.44 to 12.10 | 0.25 | 0.07 | 0.753 | O 42% |
| 134 | 11.54 to 12.30 | 0.23 | 0.05 | 0.748 | O 38% |
| 135 | 11.74 to 12.52 | 0.26 | 0.04 | 0.736 | O 38% |
| 136 | 12.02 to 12.84 | 0.30 | 0.06 | 0.729 | O 34% |
| 137 | 12.29 to 13.08 | 0.33 | 0.04 | 0.717 | Al 43% |
| 138 | 12.86 to 13.65 | 0.30 | 0.08 | 0.697 | Al 51% |
| 139 | 13.44 to 14.10 | 0.22 | 0.08 | 0.678 | Al 55% |
| 140 | 13.68 to 14.61 | 0.27 | 0.08 | 0.662 | Al 56% |
| 141 | 14.05 to 14.97 | 0.31 | 0.06 | 0.650 | Al 57% |
| 142 | 14.39 to 15.18 | 0.28 | 0.05 | 0.639 | Al 55% |
| 143 | 14.46 to 15.40 | 0.31 | 0.04 | 0.631 | Al 59% |
| 144 | 15.01 to 15.49 | 0.31 | 0.06 | 0.621 | Al 62% |
| 145 | 15.67 to 16.05 | 0.41 | 0.05 | 0.601 | Al 73% |
| 146 | 15.95 to 16.37 | 0.34 | 0.03 | 0.588 | Al 78% |
| 147 | 16.29 to 16.56 | 0.33 | 0.02 | 0.580 | Al 76% |
| 148 | 16.48 to 16.72 | 0.32 | 0.02 | 0.574 | Al 78% |
| 149 | 16.63 to 16.87 | 0.40 | 0.01 | 0.568 | Al 76% |
| 150 | 16.74 to 16.98 | 0.41 | 0.03 | 0.564 | Al 80% |
| 151 | 16.84 to 17.04 | 0.45 | 0.01 | 0.561 | Al 76% |
| 152 | 17.07 to 17.24 | 0.36 | 0.04 | 0.552 | Al 70% |
| 153 | 17.21 to 17.40 | 0.38 | 0.02 | 0.548 | Al 72% |
| 154 | 17.27 to 17.65 | 0.42 | 0.01 | 0.541 | Al 72% |
| 155 | 17.73 to 18.01 | 0.43 | 0.01 | 0.528 | Al 68% |
| 156 | 18.16 to 18.46 | 0.38 | 0.01 | 0.513 | Al 61% |
| 157 | 19.38 to 19.67 | 0.68 | 0.03 | 0.471 | O 74% |
| 158 | 19.77 to 19.82 | 0.72 | 0.05 | 0.461 | O 74% |
| 159 | 19.85 to 19.94 | 0.65 | 0.08 | 0.458 | O 74% |
| 160 | 19.98 to 20.13 | 0.71 | 0.08 | 0.452 | O 73% |
| 161 | 20.14 to 20.22 | 0.69 | 0.06 | 0.448 | O 72% |
| 162 | 20.31 to 20.37 | 0.62 | 0.05 | 0.442 | O 71% |
| 163 | 20.44 to 20.61 | 0.60 | 0.05 | 0.437 | O 72% |
| 164 | 20.54 to 20.73 | 0.66 | 0.06 | 0.433 | O 73% |
| 165 | 20.74 to 20.95 | 0.75 | 0.04 | 0.427 | O 76% |
| 166 | 20.85 to 21.31 | 0.69 | 0.06 | 0.418 | O 74% |
| 167 | 21.28 to 21.48 | 0.71 | 0.03 | 0.409 | O 75% |
| 168 | 21.44 to 21.77 | 0.68 | 0.03 | 0.402 | O 77% |
| 169 | 21.53 to 22.04 | 0.63 | 0.05 | 0.395 | O 76% |
| 170 | 21.93 to 22.20 | 0.62 | 0.05 | 0.388 | O 80% |
| 171 | 22.14 to 22.35 | 0.63 | 0.04 | 0.382 | O 79% |
| 172 | 22.25 to 22.59 | 0.62 | 0.03 | 0.377 | O 78% |
| 173 | 22.52 to 22.72 | 0.65 | 0.05 | 0.371 | O 78% |
| 174 | 22.59 to 22.89 | 0.63 | 0.04 | 0.366 | O 76% |
| 175 | 22.88 to 23.06 | 0.61 | 0.03 | 0.360 | O 74% |
| 176 | 23.02 to 23.24 | 0.61 | 0.04 | 0.355 | O 73% |
| 177 | 23.22 to 23.43 | 0.63 | 0.03 | 0.351 | O 73% |
| 178 | 23.33 to 23.75 | 0.63 | 0.04 | 0.344 | O 71% |
| 179 | 23.50 to 23.86 | 0.61 | 0.04 | 0.338 | O 69% |
| 180 | 24.14 to 24.35 | 0.66 | 0.03 | 0.325 | O 75% |

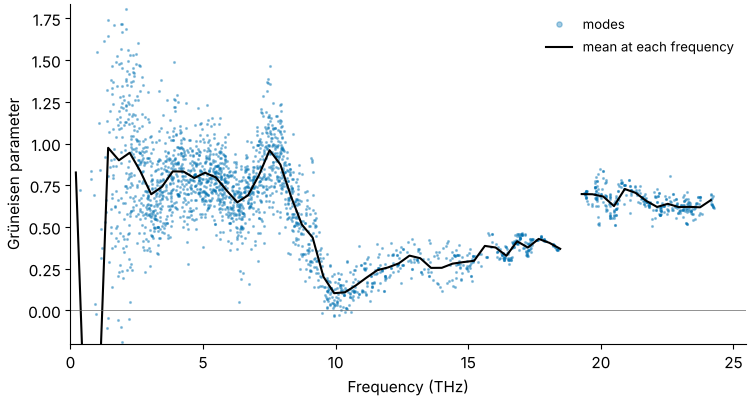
The volume Grüneisen parameters of 2,500 modes of S6 picked at random from the mesh, of which 37 lie outside the plot. A positive one softens as the crystal swells. Modes with a negative one hold 1.5% of the heat capacity at 300 K.

#### Expansion to first order

Warming at a fixed cell builds up a thermal pressure, positive in compression, whose slope with temperature is Σ c·γᵢ/V over the modes, where c is a mode's heat capacity. Letting the cell yield turns that into α = S·Σ c·γ/V. At 300 K, Cv = 2.4406 k per atom and V = 20.923 Å³ per atom, so Cv/V = 1.6105 MPa/K.

| Direction | γ, weighted by heat capacity | Thermal pressure's slope (MPa/K) | α (10⁻⁶/K) |
| --- | --- | --- | --- |
| xx | 0.828 | 1.334 | 10.30 |
| yy | 0.629 | 1.013 | 7.38 |
| zz | 0.527 | 0.849 | 12.72 |
| yz | 0.028 | 0.045 | 6.47 |
| xz | 0.023 | 0.038 | 7.74 |
| xy | 0.088 | 0.141 | 6.26 |

The first three add up to a volume coefficient of 30.4×10⁻⁶/K, and the shears are engineering strains. The tensor's principal values are 5.3, 7.6, 17.5×10⁻⁶/K. Zero-point motion alone swells the static cell by 0.66% in volume. The heat capacity at constant pressure adds T·V·α·C·α, which is 0.0152 k per atom at 300 K.

| T (K) | γ = αBV/Cv | α along a (10⁻⁶/K) | along b | along c | α volume | Volume over the static one (%) | Cp (J/(K mol of atoms)) |
| --- | --- | --- | --- | --- | --- | --- | --- |
| 30 | 0.735 | 1.26 | 1.04 | 3.29 | 3.30 | 0.664 | 1.870 |
| 40 | 0.735 | 2.26 | 1.75 | 4.42 | 5.61 | 0.669 | 3.178 |
| 50 | 0.730 | 3.19 | 2.48 | 5.44 | 7.99 | 0.675 | 4.555 |
| 75 | 0.717 | 5.10 | 4.06 | 7.78 | 13.53 | 0.703 | 7.861 |
| 100 | 0.701 | 6.42 | 5.19 | 9.65 | 17.86 | 0.742 | 10.618 |
| 125 | 0.685 | 7.34 | 6.00 | 11.02 | 21.05 | 0.791 | 12.809 |
| 150 | 0.671 | 8.03 | 6.61 | 12.02 | 23.42 | 0.847 | 14.569 |
| 200 | 0.648 | 9.04 | 7.55 | 13.27 | 26.72 | 0.973 | 17.212 |
| 250 | 0.633 | 9.77 | 8.25 | 13.96 | 28.89 | 1.112 | 19.075 |
| 300 | 0.623 | 10.30 | 8.78 | 14.38 | 30.40 | 1.260 | 20.419 |
| 350 | 0.616 | 10.70 | 9.19 | 14.64 | 31.48 | 1.415 | 21.406 |
| 400 | 0.612 | 11.00 | 9.50 | 14.81 | 32.27 | 1.575 | 22.143 |
| 450 | 0.608 | 11.23 | 9.74 | 14.93 | 32.86 | 1.738 | 22.707 |
| 500 | 0.605 | 11.41 | 9.93 | 15.02 | 33.31 | 1.903 | 23.145 |
| 600 | 0.602 | 11.67 | 10.19 | 15.13 | 33.94 | 2.240 | 23.776 |
| 700 | 0.600 | 11.83 | 10.37 | 15.20 | 34.35 | 2.581 | 24.204 |
| 800 | 0.598 | 11.94 | 10.48 | 15.25 | 34.62 | 2.926 | 24.513 |
| 900 | 0.597 | 12.02 | 10.57 | 15.28 | 34.82 | 3.273 | 24.748 |
| 1000 | 0.597 | 12.08 | 10.63 | 15.30 | 34.96 | 3.622 | 24.935 |

Under 30 K the mesh is too coarse for the few modes that count.

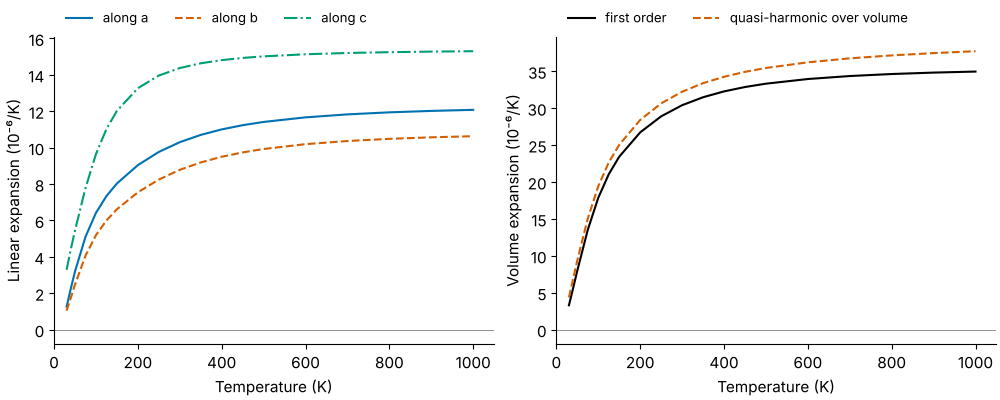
The coefficients of thermal expansion of S6, along the conventional cell's axes to first order (left) and of its volume (right). The quasi-harmonic curve ends where its least free energy leaves the volumes in the fit, or at 1,000 K.

#### The quasi-harmonic approximation over volume

At each of these volumes the cell's shape and the atoms were relaxed in the static potential, and the phonons were calculated again. Energies are in meV per atom, the static one being measured from the static minimum.

| Change (%) | Volume (Å³/atom) | Static energy | Static pressure (GPa) | Lowest mode (THz) | Mean (THz) | Phonons' free energy at 0 K | 300 K | 600 K | 900 K | In the fit |
| --- | --- | --- | --- | --- | --- | --- | --- | --- | --- | --- |
| −3.5 | 20.191 | 2.83 | 1.281 | 0.34 | 9.257 | 57.43 | 20.62 | −80.86 | −219.91 | yes |
| −2.0 | 20.505 | 0.89 | 0.702 | 0.33 | 9.183 | 56.97 | 19.76 | −82.39 | −222.14 | yes |
| −1.0 | 20.714 | 0.22 | 0.340 | 0.32 | 9.134 | 56.67 | 19.19 | −83.41 | −223.62 | yes |
| 0.0 | 20.923 | 0.00 | 0.000 | 0.30 | 9.088 | 56.38 | 18.64 | −84.37 | −225.03 | yes |
| 1.0 | 21.133 | 0.21 | −0.320 | 0.29 | 9.043 | 56.10 | 18.10 | −85.34 | −226.45 | yes |
| 2.0 | 21.342 | 0.82 | −0.614 | 0.28 | 8.998 | 55.82 | 17.50 | −86.41 | −228.02 | yes |
| 3.5 | 21.656 | 2.44 | −1.035 | 0.28 | 8.934 | 55.42 | 16.71 | −87.83 | −230.09 | yes |
| 5.0 | 21.970 | 4.86 | −1.430 | 0.28 | 8.871 | 55.03 | 15.95 | −89.18 | −232.07 | yes |
| 7.0 | 22.388 | 9.27 | −1.938 | 0.28 | 8.785 | 54.50 | 14.91 | −91.02 | −234.76 | yes |
| 9.5 | 22.911 | 16.60 | −2.549 | 0.29 | 8.676 | 53.82 | 13.64 | −93.28 | −238.05 | yes |

The static energy is fitted by a third-order Birch–Murnaghan curve, which gives the calculated pressures within 0.05 GPa, and the phonons' free energy by a parabola, which misses it at 300 K by at most 0.030 meV per atom. Their sum F is least at the equilibrium volume. There B = V·∂²F/∂V², α = (∂s/∂V)/B with s the entropy, and Cp = Cv + T·V·B·α².

| T (K) | Volume (Å³/atom) | B (GPa) | α volume (10⁻⁶/K) | The same to first order | Cp (J/(K mol of atoms)) |
| --- | --- | --- | --- | --- | --- |
| 0 | 21.0731 | 32.1 | 0.0 | 0.0 | 0.000 |
| 50 | 21.0765 | 32.0 | 9.4 | 8.0 | 4.589 |
| 75 | 21.0833 | 32.0 | 15.1 | 13.5 | 7.904 |
| 100 | 21.0922 | 32.0 | 19.4 | 17.9 | 10.663 |
| 125 | 21.1037 | 31.9 | 22.6 | 21.0 | 12.854 |
| 150 | 21.1160 | 31.9 | 25.0 | 23.4 | 14.612 |
| 200 | 21.1445 | 31.8 | 28.4 | 26.7 | 17.254 |
| 250 | 21.1758 | 31.7 | 30.6 | 28.9 | 19.117 |
| 300 | 21.2091 | 31.6 | 32.2 | 30.4 | 20.459 |
| 350 | 21.2438 | 31.5 | 33.4 | 31.5 | 21.443 |
| 400 | 21.2798 | 31.4 | 34.2 | 32.3 | 22.179 |
| 450 | 21.3166 | 31.2 | 34.9 | 32.9 | 22.740 |
| 500 | 21.3546 | 31.1 | 35.4 | 33.3 | 23.176 |
| 600 | 21.4308 | 30.9 | 36.2 | 33.9 | 23.803 |
| 700 | 21.5097 | 30.6 | 36.7 | 34.3 | 24.227 |
| 800 | 21.5893 | 30.4 | 37.1 | 34.6 | 24.533 |
| 900 | 21.6695 | 30.2 | 37.5 | 34.8 | 24.766 |
| 1000 | 21.7511 | 29.9 | 37.7 | 35.0 | 24.952 |

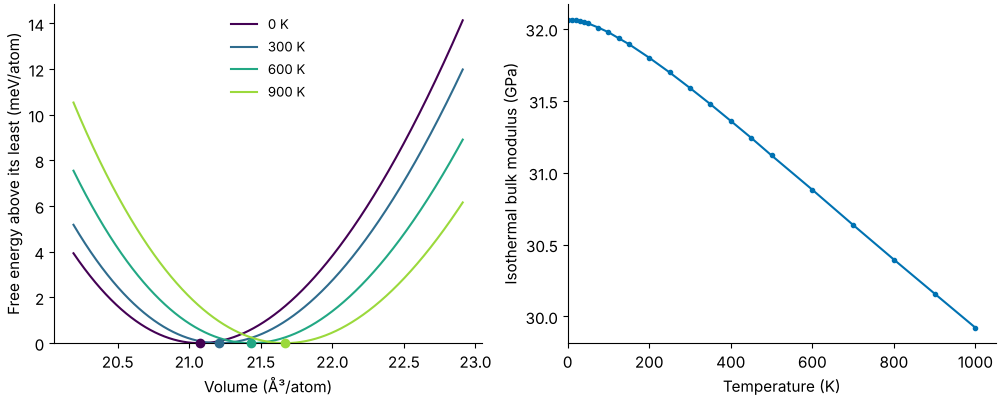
The fitted quasi-harmonic free energy of S6 against volume, each curve measured from its own lowest value, with a dot on each minimum that lies inside the range (left). The bulk modulus is the curvature at the minimum (right).

#### Error bars

The first-order calculation was repeated with a supercell of 180 atoms, a mesh of 8×4×4 and strains of ±1.0%. Its lowest mode is 0.11 THz. At 300 K the two runs give the following.

| Run | α along a (10⁻⁶/K) | along b | along c | α volume | γ = αBV/Cv | Static B (GPa) | Cp (J/(K mol of atoms)) | Entropy (J/(K mol of atoms)) |
| --- | --- | --- | --- | --- | --- | --- | --- | --- |
| Main | 10.30 | 8.78 | 14.38 | 30.40 | 0.62 | 33.02 | 20.42 | 24.77 |
| Repeated | 8.71 | 9.39 | 17.75 | 29.72 | 0.61 | 33.01 | 20.43 | 24.82 |

The fit over volume was repeated without an outer volume.

| Fit | B (GPa) | α volume (10⁻⁶/K) |
| --- | --- | --- |
| All volumes | 31.59 | 32.23 |
| Without the smallest | 31.12 | 32.87 |
| Without the largest | 31.59 | 32.25 |

| Value | Source | Arithmetic | Change |
| --- | --- | --- | --- |
| Volume expansion, first order (10⁻⁶/K) | supercell, mesh and strain | 29.72 − 30.40 | −0.68 |
| Volume expansion, first order (10⁻⁶/K) | the two theories | 32.23 − 30.40 | 1.83 |
| Volume expansion, quasi-harmonic over volume (10⁻⁶/K) | the two theories | 30.40 − 32.23 | −1.83 |
| Volume expansion, quasi-harmonic over volume (10⁻⁶/K) | the fit's range | 32.87 − 32.23 | 0.64 |
| Grüneisen parameter, αBV/Cv | supercell, mesh and strain | 0.61 − 0.62 | −0.01 |
| Grüneisen parameter, αBV/Cv | the two theories | 1.83 × 0.0205, which is BV/Cv in 10⁶ K | 0.04 |
| Cp (J/(K mol of atoms)) | supercell, mesh and strain | 20.43 − 20.42 | 0.01 |
| Cp (J/(K mol of atoms)) | the expansion's bar | 2 × 1.95/30.40 × 0.13, which is Cp − Cv | 0.02 |
| Vibrational entropy (J/(K mol of atoms)) | supercell, mesh and strain | 24.82 − 24.77 | 0.05 |
| Static bulk modulus (GPa) | supercell, mesh and strain | 33.01 − 33.02 | −0.01 |
| Bulk modulus, quasi-harmonic over volume (GPa) | the fit's range | 31.12 − 31.59 | −0.47 |

A value's bar is the root of the sum of the squares of its changes, and at least one in the last place that is printed.

### The polymorph's values

| At 300 K | Value | Error bar | The bar covers |
| --- | --- | --- | --- |
| Volume expansion, first order (10⁻⁶/K) | 30.4 | ±2.0 | supercell, mesh and strain; the two theories |
| Volume expansion, quasi-harmonic over volume (10⁻⁶/K) | 32.2 | ±1.9 | the two theories; the fit's range |
| Grüneisen parameter, αBV/Cv | 0.62 | ±0.04 | supercell, mesh and strain; the two theories |
| Cp (J/(K mol of atoms)) | 20.42 | ±0.02 | supercell, mesh and strain; the expansion's bar |
| Vibrational entropy (J/(K mol of atoms)) | 24.77 | ±0.05 | supercell, mesh and strain |
| Static bulk modulus (GPa) | 33.0 | ±0.1 | supercell, mesh and strain |
| Bulk modulus, quasi-harmonic over volume (GPa) | 31.6 | ±0.5 | the fit's range |
| Cp (J/(g K)) | 0.678 | ±0.001 | supercell, mesh and strain; the expansion's bar |
| Debye temperature of the hot limit, from the mean square frequency (K) | 687 | not calculated | nothing |

The linear expansion of S6 at 300 K, to first order and in 10⁻⁶/K, is:

| Run | Along a | Along b | Along c | Least principal value | Middle | Greatest |
| --- | --- | --- | --- | --- | --- | --- |
| Main | 10.3 | 8.8 | 14.4 | 5.3 | 7.6 | 17.5 |
| Repeated with other settings | 8.7 | 9.4 | 17.7 | 1.2 | 3.4 | 25.2 |

As a test, six supercells were drawn from the harmonic phonons' own distribution of displacements, with zero-point motion. This is the rms force that the harmonic constants miss in them, as a share of the whole, at the first of 100, 300 and 600 K where it passes 40%. A large share need not shift an element's mean frequency much.

| T (K) | All atoms of S6 | O | Al | S | Cl | Ca |
| --- | --- | --- | --- | --- | --- | --- |
| 600 | 30% | 23% | 25% | 30% | 48% | 45% |

No bar covers anharmonicity beyond the quasi-harmonic level or the functional's error. The two runs' linear values differ by over half of their range, so the anisotropy isn't resolved. For Cl in S6 48% of the rms force isn't harmonic at 600 K, so that element's motion is rough from there. No separate long-range electric term is added to the phonons, so the splitting of longitudinal from transverse optical modes is missing at Γ and rough near it. Values above room temperature assume that the phase survives.

## Inelastic neutron scattering of polymorph S6

The phonons here are calculated in the learned interatomic potential that was used for the structure search.

A neutron that creates a phonon loses that phonon's energy, so the scattering at each momentum transfer Q maps the spectrum. For one mode of angular frequency ω and eigenvector e, the strength is |Σ b·exp(−Q·U·Q/2)·(Q·e)/√m|²·(n + 1)·ħ/(2ω). Σ runs over the primitive cell's N atoms, b is the natural element's coherent scattering length in pymatgen's table, U the atom's mean square displacement, m its mass and n the mode's occupation. The dynamical matrix is taken at Q with the atoms' positions in its phases, so e already holds the phase factor through which the atoms interfere. S(Q, E) is the sum of the strengths in an energy bin, averaged over the directions of Q, and divided by N and by the bin's width. Modes under 0.1 THz are left out.

### Polymorph S6

The phonons are the learned potential's, from a supercell of 300 atoms. In each of 40 shells of Q, 0.25 1/Å thick, 100 vectors were drawn at random. The table gives S(Q, E) in thousandths of fm² per meV and atom, averaged over ranges of Q in 1/Å. Empty rows are skipped. Below the optical modes the scattering comes from few of the vectors, and is the least sure. Warming fills the low modes, but its thermal factor also weakens every one-phonon line, so the warm spectrum can lie under the cold one at high energies.

| Energy (meV) | 20 K, Q 0 to 2 | 20 K, Q 2 to 4 | 20 K, Q 4 to 6 | 20 K, Q 6 to 8 | 20 K, Q 8 to 10 | 300 K, Q 2 to 10 |
| --- | --- | --- | --- | --- | --- | --- |
| 0.0 to 2.6 | 0.4 | 6.4 | 21.3 | 59.2 | 57.6 | 197.4 |
| 2.6 to 5.2 | 4.1 | 39.6 | 94.4 | 157.4 | 222.0 | 324.0 |
| 5.2 to 7.9 | 6.0 | 56.9 | 142.2 | 236.4 | 334.3 | 326.2 |
| 7.9 to 10.5 | 6.6 | 59.1 | 146.1 | 258.0 | 358.7 | 278.3 |
| 10.5 to 13.1 | 4.9 | 44.1 | 113.3 | 198.1 | 277.4 | 189.6 |
| 13.1 to 15.7 | 4.1 | 36.6 | 92.1 | 164.2 | 237.7 | 141.7 |
| 15.7 to 18.3 | 3.8 | 31.8 | 82.6 | 150.2 | 206.6 | 116.7 |
| 18.3 to 20.9 | 2.9 | 21.9 | 56.7 | 104.8 | 149.5 | 78.4 |
| 20.9 to 23.6 | 3.1 | 21.1 | 56.6 | 102.5 | 144.3 | 70.2 |
| 23.6 to 26.2 | 2.9 | 17.3 | 46.6 | 84.2 | 125.0 | 55.9 |
| 26.2 to 28.8 | 2.4 | 14.8 | 38.4 | 68.6 | 103.5 | 46.5 |
| 28.8 to 31.4 | 2.5 | 13.9 | 36.8 | 65.9 | 97.0 | 43.2 |
| 31.4 to 34.0 | 2.4 | 12.3 | 32.9 | 56.6 | 86.0 | 37.0 |
| 34.0 to 36.7 | 1.2 | 7.4 | 19.8 | 35.3 | 52.5 | 24.0 |
| 36.7 to 39.3 | 0.8 | 5.3 | 14.3 | 24.9 | 37.7 | 18.1 |
| 39.3 to 41.9 | 0.6 | 4.4 | 10.9 | 19.2 | 28.2 | 14.0 |
| 41.9 to 44.5 | 0.5 | 3.9 | 9.8 | 18.1 | 27.1 | 13.0 |
| 44.5 to 47.1 | 0.4 | 3.3 | 7.7 | 15.0 | 21.7 | 10.4 |
| 47.1 to 49.7 | 0.3 | 2.1 | 5.1 | 10.5 | 14.7 | 7.0 |
| 49.7 to 52.4 | 0.3 | 1.7 | 4.3 | 8.3 | 11.1 | 5.3 |
| 52.4 to 55.0 | 0.1 | 0.8 | 2.1 | 3.6 | 5.3 | 2.5 |
| 55.0 to 57.6 | 0.1 | 0.6 | 1.6 | 3.0 | 4.0 | 2.0 |
| 57.6 to 60.2 | 0.1 | 0.7 | 1.9 | 3.7 | 5.1 | 2.4 |
| 60.2 to 62.8 | 0.2 | 1.0 | 2.6 | 5.0 | 6.8 | 3.2 |
| 62.8 to 65.5 | 0.1 | 0.6 | 1.5 | 2.7 | 4.1 | 1.8 |
| 65.5 to 68.1 | 0.1 | 0.7 | 2.0 | 3.4 | 4.9 | 2.2 |
| 68.1 to 70.7 | 0.3 | 1.4 | 3.8 | 7.0 | 10.3 | 4.5 |
| 70.7 to 73.3 | 0.2 | 0.9 | 2.6 | 4.3 | 7.0 | 2.9 |
| 73.3 to 75.9 | 0.1 | 0.5 | 1.6 | 2.9 | 4.2 | 1.8 |
| 75.9 to 78.5 | 0.0 | 0.1 | 0.2 | 0.3 | 0.5 | 0.2 |
| 78.5 to 81.2 | 0.1 | 0.8 | 2.0 | 3.7 | 5.5 | 2.5 |
| 81.2 to 83.8 | 0.4 | 3.6 | 8.9 | 15.4 | 25.0 | 10.7 |
| 83.8 to 86.4 | 0.3 | 3.2 | 7.9 | 13.9 | 23.2 | 9.7 |
| 86.4 to 89.0 | 0.3 | 1.9 | 5.0 | 8.4 | 13.4 | 5.8 |
| 89.0 to 91.6 | 0.5 | 2.1 | 5.4 | 9.8 | 15.3 | 6.5 |
| 91.6 to 94.2 | 0.7 | 2.6 | 6.8 | 12.2 | 19.2 | 8.2 |
| 94.2 to 96.9 | 0.5 | 2.8 | 6.4 | 11.5 | 18.5 | 7.8 |
| 96.9 to 99.5 | 0.2 | 1.4 | 3.1 | 5.9 | 9.1 | 3.9 |
| 99.5 to 102.1 | 0.1 | 0.7 | 1.7 | 3.2 | 4.8 | 2.1 |

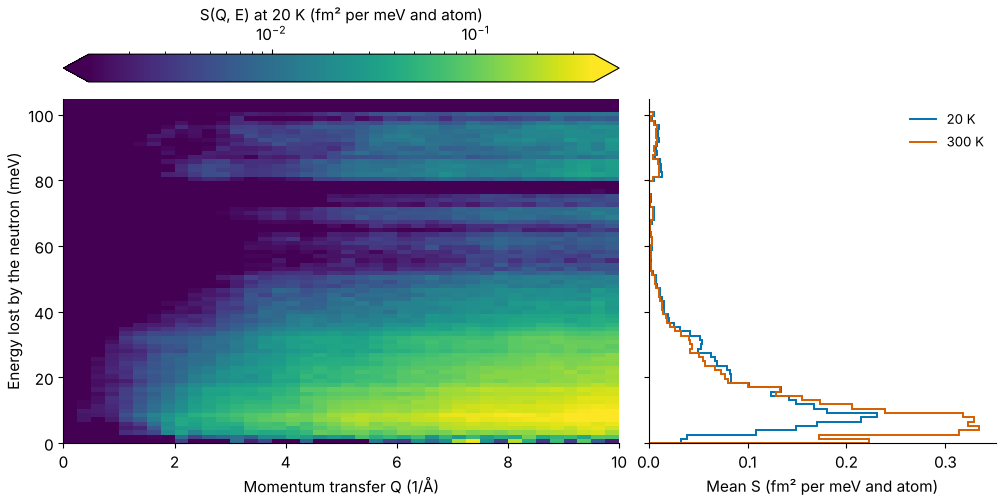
The coherent one-phonon scattering by a powder of S6 at 20 K (left, on a logarithmic scale), and its mean over Q from 2 to 10 1/Å at two temperatures (right). The speckle comes from sampling 100 vectors in each shell of Q.

These are the peaks of the mean spectrum at 20 K. A peak is a bin, 1.31 meV wide, that stands over three combined standard errors above the dip between it and any higher one. The search starts after the first bin that lies wholly above 0.1 THz, and at most the ten highest are listed.

| Energy (meV) | THz | S (fm² per meV and atom) | Standard error of S over ten batches of directions |
| --- | --- | --- | --- |
| 8.5 | 2.06 | 0.2311 | ±0.0033 |
| 16.4 | 3.96 | 0.1339 | ±0.0014 |
| 30.8 | 7.44 | 0.0537 | ±0.0006 |
| 62.2 | 15.03 | 0.0039 | ±0.0001 |
| 70.0 | 16.93 | 0.0058 | ±0.0001 |
| 74.0 | 17.88 | 0.0025 | ±0.0001 |
| 81.8 | 19.78 | 0.0136 | ±0.0002 |
| 88.4 | 21.37 | 0.0082 | ±0.0002 |
| 92.3 | 22.31 | 0.0106 | ±0.0002 |
| 100.1 | 24.21 | 0.0053 | ±0.0002 |

### Limits

As a test, six supercells were drawn from the harmonic phonons' own distribution of displacements, with zero-point motion. This is the rms force that the harmonic constants miss in them, as a share of the whole, at the first of 100, 300 and 600 K where it passes 40%. A large share need not shift an element's mean frequency much.

| T (K) | All atoms of S6 | O | Al | S | Cl | Ca |
| --- | --- | --- | --- | --- | --- | --- |
| 600 | 30% | 23% | 25% | 30% | 48% | 45% |

The bars cover the sampling alone. Incoherent scattering, absorption, scattering by several phonons and the modes' widths are left out, as is which Q and E an instrument can reach. For Cl in S6 48% of the rms force isn't harmonic at 600 K, so that element's motion is rough from there. No separate long-range electric term is added to the phonons, so the splitting of longitudinal from transverse optical modes is missing at Γ and rough near it.

## Powder patterns and thermal motion of polymorph S6

DFT here is VASP in r²SCAN+rVV10.

The phonons here are calculated in the learned interatomic potential that was used for the structure search.

A powder pattern is how a laboratory would recognise the phase. The lines' places follow from the cell by Bragg's law, λ = 2d sin θ, and their strengths from the structure factor F = Σ f·exp(−2π² g·U·g)·exp(2πi g·r), summed over the atoms. Here g is the reciprocal vector of length 1/d, r an atom's place, U its tensor of mean square displacements, and f its scattering strength. For X-rays f starts at the atomic number and falls with sin θ/λ, and for neutrons it's a fixed length, which doesn't grow with the atomic number. Both come from standard tables for neutral, natural atoms. The wavelength is set to λ = 1.5406 Å (copper Kα₁) throughout.

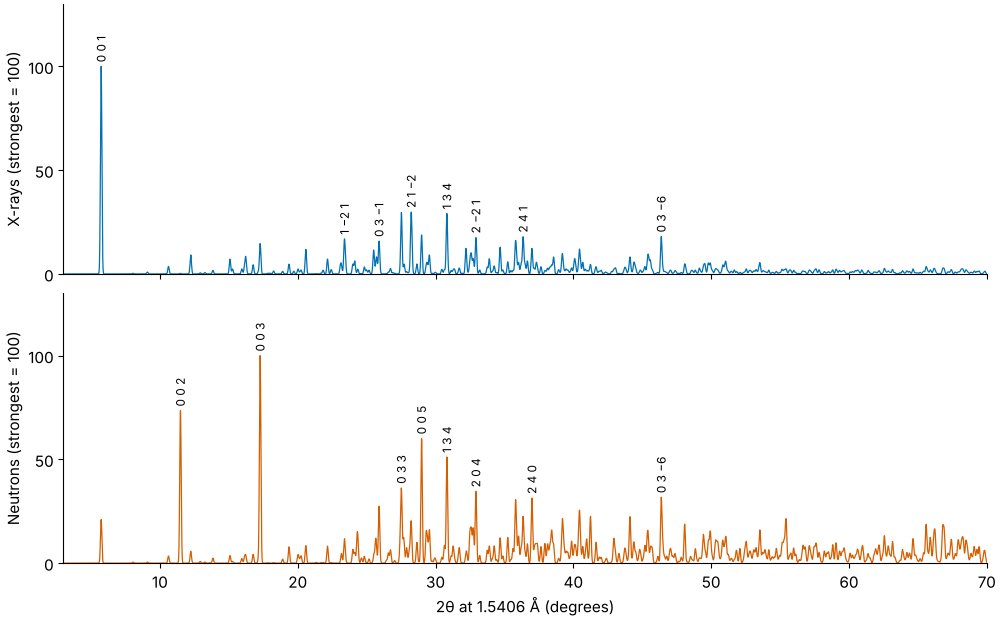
The calculated powder pattern of S6, for X-rays (top) and neutrons (bottom). Lines are given a full width of 0.12°, and some strong peaks are labelled, in the conventional cell of S6, by the reflection that adds the most at their top.

### Polymorph S6

DFT's static cell, in P1, has a = 7.371, b = 11.334 and c = 15.593 Å, with α = 79.9°, β = 84.6° and γ = 78.0°. The thermal strain comes from the learned potential's phonons in twelve strained cells. To first order it is the elastic compliance times Σ E·γ/V, where E is a mode's energy with its zero-point part, γ its Grüneisen tensor and V the volume. At 300 K that gives 0.45%, 0.41% and 0.49% along a, b and c. The cell then has a = 7.405, b = 11.380 and c = 15.670 Å, with α = 79.7°, β = 84.4° and γ = 77.9°, which is 1.3% larger in volume. The fractional coordinates are left as DFT's.

#### Thermal motion

An atom of mass m has U = Σ E·e·e*/(m·ω²), averaged over the mesh's wave vectors and summed over the branches, where E is a mode's energy with its zero-point part and e the atom's part of its eigenvector. These come from the learned potential's harmonic phonons, on a mesh of 10×6×4. A finite mesh misses a little of the longest waves' motion. At 300 K the distinct sites have the following, in Å², with B = 8π²U for the mean.

| Element and Wyckoff letter | x | y | z | Least U | Middle | Greatest | Mean U | B |
| --- | --- | --- | --- | --- | --- | --- | --- | --- |
| O a | 0.2541 | 0.3276 | 0.0500 | 0.0055 | 0.0061 | 0.0130 | 0.0082 | 0.65 |
| O a | 0.2676 | 0.8480 | 0.9650 | 0.0053 | 0.0059 | 0.0142 | 0.0085 | 0.67 |
| O a | 0.9331 | 0.7597 | 0.9856 | 0.0055 | 0.0059 | 0.0114 | 0.0076 | 0.60 |
| O a | 0.9247 | 0.2524 | 0.0220 | 0.0055 | 0.0059 | 0.0118 | 0.0077 | 0.61 |
| O a | 0.5924 | 0.6702 | 0.0261 | 0.0055 | 0.0060 | 0.0126 | 0.0080 | 0.63 |
| O a | 0.5888 | 0.1787 | 0.9887 | 0.0054 | 0.0062 | 0.0123 | 0.0080 | 0.63 |
| O a | 0.2606 | 0.0918 | 0.9966 | 0.0055 | 0.0057 | 0.0140 | 0.0084 | 0.67 |
| O a | 0.2659 | 0.5845 | 0.0129 | 0.0055 | 0.0058 | 0.0114 | 0.0076 | 0.60 |
| O a | 0.9149 | 0.0036 | 0.0259 | 0.0052 | 0.0060 | 0.0120 | 0.0077 | 0.61 |
| O a | 0.9276 | 0.5140 | 0.9802 | 0.0052 | 0.0059 | 0.0112 | 0.0074 | 0.59 |
| O a | 0.6001 | 0.4247 | 0.9911 | 0.0054 | 0.0057 | 0.0117 | 0.0076 | 0.60 |
| O a | 0.5919 | 0.9180 | 0.0245 | 0.0055 | 0.0058 | 0.0127 | 0.0080 | 0.63 |
| Al a | 0.0196 | 0.8988 | 0.9505 | 0.0053 | 0.0055 | 0.0098 | 0.0069 | 0.54 |
| Al a | 0.0479 | 0.0989 | 0.0614 | 0.0050 | 0.0059 | 0.0100 | 0.0070 | 0.55 |
| Al a | 0.0722 | 0.6242 | 0.9437 | 0.0051 | 0.0061 | 0.0088 | 0.0067 | 0.53 |
| Al a | 0.0031 | 0.3764 | 0.0564 | 0.0054 | 0.0056 | 0.0094 | 0.0068 | 0.54 |
| Al a | 0.3486 | 0.2307 | 0.9683 | 0.0053 | 0.0057 | 0.0112 | 0.0074 | 0.58 |
| Al a | 0.3906 | 0.4367 | 0.0628 | 0.0053 | 0.0057 | 0.0086 | 0.0065 | 0.52 |
| Al a | 0.4030 | 0.9635 | 0.9543 | 0.0051 | 0.0055 | 0.0091 | 0.0066 | 0.52 |
| Al a | 0.3447 | 0.7107 | 0.0424 | 0.0052 | 0.0055 | 0.0105 | 0.0071 | 0.56 |
| Al a | 0.6889 | 0.5632 | 0.9537 | 0.0053 | 0.0054 | 0.0091 | 0.0066 | 0.52 |
| Al a | 0.7280 | 0.7658 | 0.0613 | 0.0055 | 0.0058 | 0.0095 | 0.0070 | 0.55 |
| Al a | 0.7329 | 0.2884 | 0.9507 | 0.0053 | 0.0057 | 0.0094 | 0.0068 | 0.54 |
| Al a | 0.6707 | 0.0393 | 0.0615 | 0.0053 | 0.0060 | 0.0098 | 0.0070 | 0.55 |
| S a | 0.0979 | 0.0672 | 0.1976 | 0.0093 | 0.0105 | 0.0150 | 0.0116 | 0.92 |
| S a | 0.0127 | 0.9877 | 0.8148 | 0.0075 | 0.0107 | 0.0169 | 0.0117 | 0.92 |
| S a | 0.9309 | 0.4181 | 0.1874 | 0.0083 | 0.0133 | 0.0156 | 0.0124 | 0.98 |
| S a | 0.1608 | 0.6669 | 0.8070 | 0.0083 | 0.0106 | 0.0117 | 0.0102 | 0.80 |
| S a | 0.4143 | 0.4362 | 0.2007 | 0.0081 | 0.0116 | 0.0165 | 0.0121 | 0.95 |
| S a | 0.2541 | 0.3578 | 0.8562 | 0.0083 | 0.0143 | 0.0165 | 0.0130 | 1.03 |
| S a | 0.2323 | 0.7699 | 0.1605 | 0.0088 | 0.0116 | 0.0320 | 0.0175 | 1.38 |
| S a | 0.4764 | 0.0315 | 0.8211 | 0.0074 | 0.0123 | 0.0162 | 0.0120 | 0.95 |
| S a | 0.7576 | 0.7576 | 0.1998 | 0.0086 | 0.0111 | 0.0248 | 0.0148 | 1.17 |
| S a | 0.6430 | 0.6563 | 0.8215 | 0.0083 | 0.0115 | 0.0171 | 0.0123 | 0.97 |
| S a | 0.5770 | 0.0886 | 0.1904 | 0.0086 | 0.0115 | 0.0135 | 0.0112 | 0.88 |
| S a | 0.7879 | 0.3121 | 0.8097 | 0.0086 | 0.0106 | 0.0155 | 0.0115 | 0.91 |
| Cl a | 0.5592 | 0.8699 | 0.4054 | 0.0116 | 0.0178 | 0.0520 | 0.0271 | 2.14 |
| Cl a | 0.1639 | 0.8654 | 0.6054 | 0.0149 | 0.0181 | 0.0229 | 0.0186 | 1.47 |
| Cl a | 0.0180 | 0.2118 | 0.6087 | 0.0107 | 0.0168 | 0.0503 | 0.0259 | 2.05 |
| Cl a | 0.1542 | 0.5545 | 0.6054 | 0.0123 | 0.0171 | 0.0402 | 0.0232 | 1.83 |
| Cl a | 0.4225 | 0.2137 | 0.4030 | 0.0164 | 0.0194 | 0.0223 | 0.0194 | 1.53 |
| Cl a | 0.4273 | 0.5222 | 0.4085 | 0.0128 | 0.0172 | 0.0485 | 0.0262 | 2.07 |
| Cl a | 0.9375 | 0.4651 | 0.4032 | 0.0128 | 0.0179 | 0.0565 | 0.0291 | 2.30 |
| Cl a | 0.6515 | 0.9295 | 0.6334 | 0.0156 | 0.0190 | 0.0204 | 0.0183 | 1.45 |
| Cl a | 0.9261 | 0.1552 | 0.3856 | 0.0184 | 0.0223 | 0.0404 | 0.0271 | 2.14 |
| Cl a | 0.6428 | 0.6137 | 0.6062 | 0.0128 | 0.0168 | 0.0485 | 0.0260 | 2.06 |
| Cl a | 0.1107 | 0.7895 | 0.3746 | 0.0126 | 0.0215 | 0.0395 | 0.0245 | 1.94 |
| Cl a | 0.4566 | 0.2903 | 0.6417 | 0.0108 | 0.0215 | 0.0283 | 0.0202 | 1.59 |
| Ca a | 0.8973 | 0.7208 | 0.6859 | 0.0104 | 0.0139 | 0.0208 | 0.0150 | 1.19 |
| Ca a | 0.2298 | 0.2410 | 0.2569 | 0.0105 | 0.0130 | 0.0319 | 0.0185 | 1.46 |
| Ca a | 0.3613 | 0.7128 | 0.5025 | 0.0105 | 0.0166 | 0.0193 | 0.0155 | 1.22 |
| Ca a | 0.2182 | 0.3651 | 0.5084 | 0.0105 | 0.0162 | 0.0196 | 0.0154 | 1.22 |
| Ca a | 0.1605 | 0.2047 | 0.7653 | 0.0108 | 0.0135 | 0.0154 | 0.0132 | 1.05 |
| Ca a | 0.0811 | 0.5941 | 0.2572 | 0.0126 | 0.0132 | 0.0237 | 0.0165 | 1.30 |
| Ca a | 0.7399 | 0.1155 | 0.7104 | 0.0086 | 0.0107 | 0.0226 | 0.0140 | 1.11 |
| Ca a | 0.6829 | 0.3605 | 0.3235 | 0.0101 | 0.0141 | 0.0277 | 0.0173 | 1.37 |
| Ca a | 0.4770 | 0.4884 | 0.7493 | 0.0105 | 0.0137 | 0.0203 | 0.0148 | 1.17 |
| Ca a | 0.4077 | 0.8813 | 0.2504 | 0.0111 | 0.0138 | 0.0152 | 0.0134 | 1.05 |
| Ca a | 0.3576 | 0.8521 | 0.7521 | 0.0105 | 0.0121 | 0.0190 | 0.0139 | 1.09 |
| Ca a | 0.8365 | 0.9739 | 0.3088 | 0.0106 | 0.0118 | 0.0629 | 0.0285 | 2.25 |

| T (K) | Mean U of O | Mean U of Al | Mean U of S | Mean U of Cl | Mean U of Ca |
| --- | --- | --- | --- | --- | --- |
| 0 | 0.0029 | 0.0021 | 0.0031 | 0.0043 | 0.0032 |
| 100 | 0.0040 | 0.0032 | 0.0051 | 0.0089 | 0.0062 |
| 200 | 0.0058 | 0.0049 | 0.0087 | 0.0162 | 0.0112 |
| 300 | 0.0079 | 0.0069 | 0.0125 | 0.0238 | 0.0163 |
| 400 | 0.0101 | 0.0089 | 0.0165 | 0.0315 | 0.0216 |
| 600 | 0.0147 | 0.0130 | 0.0244 | 0.0470 | 0.0322 |
| 900 | 0.0217 | 0.0194 | 0.0365 | 0.0704 | 0.0481 |

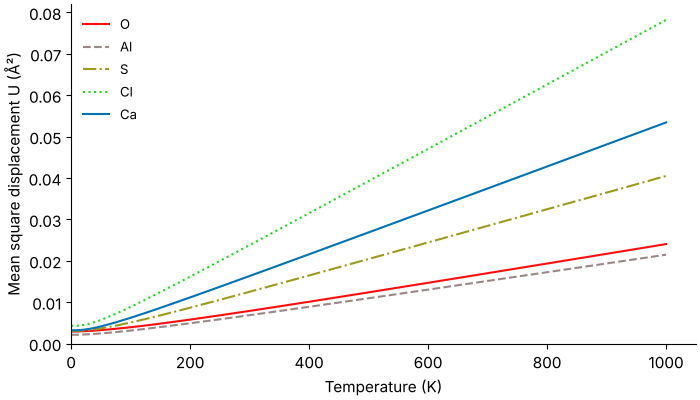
The harmonic mean square displacement along one direction in S6, averaged over directions and over each element's atoms. What remains at 0 K is zero-point motion.

#### The strongest X-ray line, worked through

For 0 0 1, d = 15.3891 Å, so 2θ = 5.74° and sin θ/λ = 0.0325 per Å. Each element's sum is over its atoms in the calculated cell of 60, and holds their phases and thermal factors.

| Element | f (electrons) | Sum, real part | Imaginary part |
| --- | --- | --- | --- |
| O | 7.91 | 11.848 | 0.425 |
| Al | 12.75 | 11.336 | 0.398 |
| S | 15.78 | 4.814 | 0.175 |
| Cl | 16.79 | −9.188 | −0.385 |
| Ca | 19.59 | −3.425 | −0.129 |

Adding f times each sum gives |F| = 92.9 electrons. The line's strength is |F|² times the number of equivalent reflections, 2, times the Lorentz and polarisation factor (1 + cos²2θ)/(sin²θ·cos θ) = 795.3. Neutrons have the same form without the factor 1 + cos²2θ.

#### Lines

From 2θ = 3.1° to 70°, 492 distinct reflections reach 1% of the strongest for X-rays or for neutrons. These are the 150 strongest. Reflections that overlap are listed apart.

| h k l | d (Å) | 2θ (°) | Equivalents | X-ray F (electrons) | X-ray strength (strongest = 100) | Neutron F (fm) | Neutron strength (strongest = 100) |
| --- | --- | --- | --- | --- | --- | --- | --- |
| 0 0 1 | 15.3891 | 5.74 | 2 | 92.9 | 100.0 | 17.5 | 21.0 |
| 0 0 2 | 7.6946 | 11.49 | 2 | 9.9 | 0.3 | 65.2 | 73.6 |
| 1 0 0 | 7.2258 | 12.24 | 2 | 60.3 | 9.2 | 19.4 | 5.8 |
| 0 1 −2 | 5.8693 | 15.08 | 2 | 65.6 | 7.1 | 19.0 | 3.7 |
| 0 2 1 | 5.4586 | 16.23 | 2 | 71.8 | 7.3 | 19.4 | 3.3 |
| −1 1 1 | 5.2837 | 16.77 | 2 | 57.8 | 4.4 | 22.7 | 4.2 |
| 0 0 3 | 5.1297 | 17.27 | 2 | 107.7 | 14.5 | 113.7 | 100.0 |
| −1 1 2 | 4.5796 | 19.37 | 2 | 69.2 | 4.7 | 35.7 | 7.9 |
| 1 0 3 | 4.3108 | 20.59 | 2 | 116.8 | 11.9 | 39.3 | 8.5 |
| 1 −2 0 | 4.0081 | 22.16 | 2 | 97.9 | 7.2 | 41.5 | 8.2 |
| −1 1 3 | 3.8352 | 23.17 | 2 | 67.5 | 3.1 | 32.5 | 4.6 |
| 1 −2 1 | 3.8014 | 23.38 | 2 | 120.6 | 9.7 | 41.8 | 7.5 |
| 1 2 −2 | 3.8007 | 23.39 | 2 | 84.3 | 4.7 | 27.3 | 3.2 |
| 1 1 −3 | 3.7904 | 23.45 | 2 | 88.3 | 5.2 | 23.9 | 2.4 |
| 1 −1 3 | 3.7055 | 24.00 | 2 | 84.6 | 4.5 | 38.8 | 6.2 |
| −1 2 2 | 3.6840 | 24.14 | 2 | 99.0 | 6.1 | 34.7 | 4.9 |
| 0 3 0 | 3.6598 | 24.30 | 2 | 11.0 | 0.1 | 46.5 | 8.6 |
| 2 1 0 | 3.6516 | 24.36 | 2 | 44.1 | 1.2 | 40.5 | 6.5 |
| 1 3 2 | 3.4905 | 25.50 | 2 | 117.5 | 7.7 | 5.9 | 0.1 |
| 2 0 −1 | 3.4698 | 25.65 | 2 | 55.9 | 1.7 | 50.1 | 9.0 |
| 2 1 2 | 3.4589 | 25.74 | 2 | 101.3 | 5.6 | 18.7 | 1.3 |
| 0 3 −1 | 3.4371 | 25.90 | 2 | 170.1 | 15.6 | 88.1 | 27.3 |
| 2 0 2 | 3.3512 | 26.58 | 2 | 42.5 | 0.9 | 38.1 | 4.9 |
| 1 3 −1 | 3.3325 | 26.73 | 2 | 58.2 | 1.7 | 42.2 | 5.9 |
| 2 2 2 | 3.2493 | 27.43 | 2 | 30.1 | 0.4 | 39.0 | 4.8 |
| 0 3 3 | 3.2382 | 27.52 | 2 | 240.5 | 27.4 | 101.4 | 32.3 |
| 1 3 3 | 3.2223 | 27.66 | 2 | 36.7 | 0.6 | 51.9 | 8.4 |
| −1 1 4 | 3.2152 | 27.72 | 2 | 96.7 | 4.4 | 44.7 | 6.2 |
| 2 0 −2 | 3.1951 | 27.90 | 2 | 47.7 | 1.0 | 49.1 | 7.4 |
| −2 1 1 | 3.1726 | 28.10 | 2 | 36.4 | 0.6 | 44.4 | 5.9 |
| 2 1 −2 | 3.1594 | 28.22 | 2 | 221.6 | 22.0 | 68.5 | 14.1 |
| 2 2 −1 | 3.1581 | 28.23 | 2 | 61.2 | 1.7 | 42.0 | 5.3 |
| 2 1 3 | 3.1537 | 28.28 | 2 | 142.2 | 9.0 | 21.8 | 1.4 |
| 0 3 −2 | 3.1147 | 28.64 | 2 | 70.5 | 2.2 | 40.9 | 4.9 |
| 1 −1 4 | 3.1129 | 28.65 | 2 | 78.9 | 2.7 | 42.6 | 5.3 |
| 0 0 5 | 3.0778 | 28.99 | 2 | 210.4 | 18.8 | 145.4 | 60.2 |
| 2 0 3 | 3.0439 | 29.32 | 2 | 86.7 | 3.1 | 66.7 | 12.4 |
| 1 −3 0 | 3.0333 | 29.42 | 2 | 73.3 | 2.2 | 54.3 | 8.2 |
| 1 3 −2 | 3.0207 | 29.55 | 2 | 140.6 | 8.0 | 63.7 | 11.1 |
| 2 2 3 | 3.0185 | 29.57 | 2 | 51.4 | 1.1 | 42.9 | 5.0 |
| 1 −3 1 | 2.9166 | 30.63 | 2 | 50.4 | 1.0 | 43.2 | 4.8 |
| 1 3 4 | 2.8990 | 30.82 | 2 | 204.7 | 15.6 | 93.6 | 22.2 |
| 2 2 −2 | 2.8988 | 30.82 | 2 | 123.9 | 5.7 | 67.6 | 11.6 |
| 0 3 4 | 2.8969 | 30.84 | 2 | 134.4 | 6.7 | 83.1 | 17.5 |
| 2 3 2 | 2.8579 | 31.27 | 2 | 67.6 | 1.6 | 56.7 | 7.9 |
| 2 1 4 | 2.8177 | 31.73 | 2 | 84.6 | 2.5 | 50.9 | 6.2 |
| 2 −2 0 | 2.7776 | 32.20 | 2 | 173.8 | 10.2 | 27.0 | 1.7 |
| 2 −1 3 | 2.7534 | 32.49 | 2 | 109.3 | 4.0 | 71.7 | 11.8 |
| −1 3 3 | 2.7448 | 32.60 | 2 | 153.5 | 7.8 | 76.8 | 13.5 |
| 2 3 −1 | 2.7344 | 32.72 | 2 | 116.4 | 4.4 | 62.5 | 8.8 |
| −1 1 5 | 2.7325 | 32.75 | 2 | 90.9 | 2.7 | 57.0 | 7.4 |
| 2 0 4 | 2.7191 | 32.91 | 2 | 137.8 | 6.1 | 82.0 | 15.1 |
| 2 −2 1 | 2.7171 | 32.94 | 2 | 174.7 | 9.8 | 76.5 | 13.1 |
| 2 3 3 | 2.7161 | 32.95 | 2 | 81.7 | 2.2 | 59.1 | 7.8 |
| 1 −1 5 | 2.6537 | 33.75 | 2 | 102.4 | 3.2 | 53.6 | 6.1 |
| 1 1 −5 | 2.6423 | 33.90 | 2 | 142.3 | 6.1 | 59.6 | 7.5 |
| 2 2 −3 | 2.6155 | 34.26 | 2 | 113.6 | 3.8 | 63.0 | 8.3 |
| 2 −2 2 | 2.5842 | 34.68 | 2 | 208.2 | 12.5 | 74.6 | 11.3 |
| 2 3 −2 | 2.5449 | 35.24 | 2 | 144.3 | 5.8 | 78.2 | 12.1 |
| −1 3 4 | 2.5186 | 35.62 | 2 | 69.9 | 1.3 | 58.4 | 6.6 |
| 2 1 −4 | 2.5066 | 35.79 | 2 | 219.3 | 12.9 | 115.9 | 25.8 |
| 2 1 5 | 2.5015 | 35.87 | 2 | 168.0 | 7.6 | 79.7 | 12.1 |
| 2 −1 4 | 2.4910 | 36.03 | 2 | 139.7 | 5.2 | 81.3 | 12.5 |
| −2 2 3 | 2.4786 | 36.21 | 2 | 135.0 | 4.8 | 60.7 | 6.9 |
| 2 4 1 | 2.4694 | 36.35 | 2 | 252.3 | 16.5 | 103.2 | 19.9 |
| 2 4 2 | 2.4489 | 36.67 | 2 | 152.0 | 5.9 | 69.0 | 8.8 |
| −1 4 1 | 2.4299 | 36.96 | 2 | 113.7 | 3.2 | 63.9 | 7.4 |
| 2 4 0 | 2.4276 | 37.00 | 2 | 192.4 | 9.3 | 116.6 | 24.6 |
| 2 0 5 | 2.4180 | 37.15 | 2 | 102.3 | 2.6 | 53.7 | 5.2 |
| 1 −4 0 | 2.4133 | 37.23 | 2 | 21.1 | 0.1 | 53.7 | 5.1 |
| 3 0 1 | 2.4025 | 37.40 | 2 | 80.9 | 1.6 | 64.7 | 7.4 |
| −1 4 2 | 2.3874 | 37.65 | 2 | 116.8 | 3.3 | 65.8 | 7.6 |
| 2 4 3 | 2.3706 | 37.92 | 2 | 22.6 | 0.1 | 61.1 | 6.5 |
| 3 0 −1 | 2.3574 | 38.14 | 2 | 74.3 | 1.3 | 60.2 | 6.2 |
| 2 −3 0 | 2.3504 | 38.26 | 2 | 92.7 | 2.0 | 53.4 | 4.8 |
| −2 3 1 | 2.3460 | 38.34 | 2 | 77.2 | 1.4 | 52.9 | 4.7 |
| 1 −4 1 | 2.3408 | 38.43 | 2 | 58.5 | 0.8 | 61.1 | 6.3 |
| 3 0 2 | 2.3403 | 38.43 | 2 | 116.6 | 3.1 | 69.7 | 8.2 |
| 2 4 −1 | 2.3324 | 38.57 | 2 | 185.6 | 7.9 | 61.4 | 6.3 |
| 1 −1 6 | 2.2986 | 39.16 | 2 | 89.9 | 1.8 | 52.2 | 4.4 |
| 1 3 6 | 2.2961 | 39.20 | 2 | 183.1 | 7.4 | 82.6 | 11.1 |
| −1 4 3 | 2.2942 | 39.24 | 2 | 78.9 | 1.4 | 71.7 | 8.3 |
| 3 0 −2 | 2.2591 | 39.87 | 2 | 112.3 | 2.7 | 80.3 | 10.2 |
| 2 −1 5 | 2.2425 | 40.18 | 2 | 83.6 | 1.5 | 56.7 | 5.0 |
| 3 0 3 | 2.2341 | 40.34 | 2 | 67.2 | 0.9 | 59.3 | 5.4 |
| −3 1 1 | 2.2295 | 40.43 | 2 | 146.5 | 4.4 | 74.6 | 8.6 |
| 2 1 −5 | 2.2288 | 40.44 | 2 | 167.8 | 5.8 | 83.5 | 10.7 |
| 2 −2 4 | 2.2160 | 40.68 | 2 | 165.5 | 5.5 | 72.3 | 8.0 |
| 2 4 −2 | 2.2011 | 40.97 | 2 | 45.9 | 0.4 | 85.0 | 10.9 |
| 0 3 −5 | 2.1871 | 41.24 | 2 | 146.0 | 4.2 | 120.1 | 21.4 |
| −1 4 4 | 2.1669 | 41.65 | 2 | 102.8 | 2.0 | 71.7 | 7.5 |
| 2 3 6 | 2.1055 | 42.92 | 2 | 78.4 | 1.1 | 58.0 | 4.7 |
| 2 4 5 | 2.1050 | 42.93 | 2 | 61.5 | 0.7 | 66.9 | 6.2 |
| −1 1 7 | 2.0688 | 43.72 | 2 | 92.5 | 1.5 | 60.9 | 5.0 |
| 2 4 −3 | 2.0522 | 44.09 | 2 | 120.9 | 2.5 | 69.9 | 6.5 |
| 1 3 7 | 2.0511 | 44.12 | 2 | 122.2 | 2.5 | 92.6 | 11.3 |
| 3 4 2 | 2.0393 | 44.39 | 2 | 161.3 | 4.3 | 79.6 | 8.3 |
| 2 0 −6 | 2.0328 | 44.54 | 2 | 100.8 | 1.7 | 59.1 | 4.5 |
| −2 1 6 | 2.0053 | 45.18 | 2 | 116.4 | 2.2 | 62.7 | 5.0 |
| 3 4 3 | 1.9978 | 45.36 | 2 | 131.4 | 2.7 | 79.1 | 7.9 |
| −1 5 2 | 1.9951 | 45.42 | 2 | 142.5 | 3.2 | 67.4 | 5.7 |
| 1 −5 0 | 1.9947 | 45.43 | 2 | 133.3 | 2.8 | 59.2 | 4.4 |
| 2 1 7 | 1.9887 | 45.58 | 2 | 183.6 | 5.3 | 54.7 | 3.7 |
| 0 3 −6 | 1.9564 | 46.37 | 2 | 339.6 | 17.4 | 151.1 | 27.7 |
| 2 4 6 | 1.9529 | 46.46 | 2 | 128.2 | 2.5 | 72.3 | 6.3 |
| 1 6 1 | 1.8911 | 48.08 | 2 | 148.6 | 3.1 | 97.1 | 10.7 |
| 1 6 2 | 1.8910 | 48.08 | 2 | 87.4 | 1.1 | 83.6 | 8.0 |
| 1 3 8 | 1.8438 | 49.39 | 2 | 61.4 | 0.5 | 65.1 | 4.6 |
| 4 1 0 | 1.8414 | 49.46 | 2 | 147.2 | 2.8 | 83.6 | 7.6 |
| 4 2 2 | 1.8249 | 49.93 | 2 | 176.4 | 4.0 | 102.6 | 11.2 |
| 3 0 6 | 1.8127 | 50.29 | 2 | 84.2 | 0.9 | 67.3 | 4.8 |
| 4 1 −1 | 1.8092 | 50.40 | 2 | 92.2 | 1.1 | 65.1 | 4.5 |
| 4 0 0 | 1.8064 | 50.48 | 2 | 92.4 | 1.1 | 66.8 | 4.7 |
| 1 −4 5 | 1.7957 | 50.81 | 2 | 89.8 | 1.0 | 68.8 | 4.9 |
| −1 2 8 | 1.7942 | 50.85 | 2 | 153.3 | 2.9 | 79.0 | 6.5 |
| 4 2 3 | 1.7872 | 51.06 | 2 | 178.5 | 3.9 | 90.7 | 8.5 |
| 2 4 −5 | 1.7546 | 52.08 | 2 | 57.5 | 0.4 | 77.4 | 6.0 |
| 1 6 −2 | 1.7402 | 52.55 | 2 | 140.6 | 2.2 | 94.8 | 8.8 |
| 0 6 −2 | 1.7185 | 53.26 | 2 | 126.1 | 1.8 | 67.4 | 4.4 |
| −4 1 1 | 1.7117 | 53.49 | 2 | 133.0 | 1.9 | 68.7 | 4.5 |
| 0 0 9 | 1.7099 | 53.55 | 2 | 183.1 | 3.6 | 101.5 | 9.8 |
| −3 3 4 | 1.6915 | 54.18 | 2 | 119.5 | 1.5 | 74.5 | 5.2 |
| 1 6 6 | 1.6570 | 55.40 | 2 | 53.5 | 0.3 | 74.5 | 5.0 |
| 0 3 9 | 1.6557 | 55.45 | 2 | 68.5 | 0.5 | 69.4 | 4.3 |
| 4 −1 3 | 1.6553 | 55.47 | 2 | 74.7 | 0.6 | 69.9 | 4.4 |
| −1 4 8 | 1.6026 | 57.46 | 2 | 94.9 | 0.8 | 76.4 | 5.0 |
| 0 3 −8 | 1.5992 | 57.59 | 2 | 138.5 | 1.8 | 84.8 | 6.1 |
| 3 1 8 | 1.5933 | 57.82 | 2 | 137.5 | 1.7 | 73.3 | 4.5 |
| 1 6 7 | 1.5685 | 58.82 | 2 | 116.7 | 1.2 | 95.3 | 7.5 |
| 3 −4 4 | 1.4915 | 62.19 | 2 | 90.5 | 0.6 | 76.1 | 4.4 |
| 2 1 −9 | 1.4835 | 62.56 | 2 | 148.0 | 1.7 | 114.0 | 9.7 |
| 2 7 −2 | 1.4713 | 63.14 | 2 | 127.1 | 1.2 | 78.7 | 4.6 |
| 2 7 6 | 1.4561 | 63.88 | 2 | 132.1 | 1.3 | 77.5 | 4.4 |
| −3 3 7 | 1.4410 | 64.63 | 2 | 137.4 | 1.3 | 94.0 | 6.3 |
| 1 8 2 | 1.4223 | 65.58 | 2 | 146.7 | 1.5 | 120.8 | 10.2 |
| 4 5 −3 | 1.4215 | 65.63 | 2 | 159.9 | 1.8 | 98.1 | 6.7 |
| 1 8 1 | 1.4168 | 65.87 | 2 | 95.5 | 0.6 | 92.8 | 6.0 |
| 1 −7 2 | 1.4115 | 66.15 | 2 | 125.2 | 1.1 | 85.7 | 5.1 |
| 5 4 2 | 1.4103 | 66.21 | 2 | 134.7 | 1.2 | 97.9 | 6.6 |
| 5 4 1 | 1.4095 | 66.26 | 2 | 82.2 | 0.5 | 97.6 | 6.6 |
| 5 4 3 | 1.3994 | 66.80 | 2 | 110.7 | 0.8 | 106.6 | 7.7 |
| 1 8 4 | 1.3975 | 66.90 | 2 | 120.5 | 1.0 | 105.3 | 7.5 |
| 5 4 0 | 1.3970 | 66.93 | 2 | 91.3 | 0.6 | 81.5 | 4.5 |
| 4 −4 0 | 1.3888 | 67.37 | 2 | 105.0 | 0.7 | 87.0 | 5.1 |
| −4 4 1 | 1.3875 | 67.45 | 2 | 103.9 | 0.7 | 93.7 | 5.9 |
| −4 4 2 | 1.3750 | 68.14 | 2 | 130.1 | 1.1 | 87.4 | 5.1 |
| 5 4 −1 | 1.3737 | 68.21 | 2 | 113.2 | 0.8 | 97.0 | 6.2 |
| 1 8 −1 | 1.3721 | 68.30 | 2 | 102.4 | 0.7 | 102.6 | 7.0 |
| 4 −4 2 | 1.3585 | 69.08 | 2 | 131.7 | 1.1 | 100.2 | 6.5 |
| −4 4 3 | 1.3523 | 69.44 | 2 | 130.1 | 1.0 | 101.7 | 6.7 |

### Limits

As a test, six supercells were drawn from the harmonic phonons' own distribution of displacements, with zero-point motion. This is the rms force that the harmonic constants miss in them, as a share of the whole, at the first of 100, 300 and 600 K where it passes 40%. A large share need not shift an element's mean frequency much.

| T (K) | All atoms of S6 | O | Al | S | Cl | Ca |
| --- | --- | --- | --- | --- | --- | --- |
| 600 | 30% | 23% | 25% | 30% | 48% | 45% |

Texture, absorption, anomalous scattering and diffuse scattering are left out. For Cl in S6 48% of the rms force isn't harmonic at 600 K, so that element's motion is rough from there. No separate long-range electric term is added to the phonons, so the splitting of longitudinal from transverse optical modes is missing at Γ and rough near it.

## Local structure and the atoms' vibrations of polymorph S6

The phonons here are calculated in the learned interatomic potential that was used for the structure search.

Total scattering and X-ray absorption fine structure see distances between atoms, blurred by vibration. Neighbours tend to move together, so the blur is less than their separate motions would give. For two atoms joined by the unit vector d, the mean square relative displacement is σ² = d·U₁·d + d·U₂·d − 2⟨(d·u₁)(d·u₂)⟩, where U is an atom's own mean square displacement and the last term is summed over all the phonons with their phases.

### Polymorph S6

The phonons are the learned potential's, from a supercell of 300 atoms and a mesh of 10×6×4 wave vectors. Distances are those of its static structure, with no thermal expansion.

#### Near contacts

Each row is a set of contacts that symmetry makes equal, in the first shell of its two elements. Two elements are listed if their shortest distance is within 1.25 times the larger of their nearest-neighbour distances. A shell ends at the widest gap in their distances that begins within 1.35 times the shortest. σ² is in Å². The last column is the share of the two atoms' separate motion at 300 K that their moving together removes.

| Pair | Length (Å) | In the primitive cell | σ² at 20 K | σ² at 100 K | σ² at 200 K | σ² at 300 K | σ² at 450 K | σ² at 600 K | Correlation |
| --- | --- | --- | --- | --- | --- | --- | --- | --- | --- |
| Al–O | 1.776 | 1 | 0.0023 | 0.0024 | 0.0024 | 0.0026 | 0.0031 | 0.0036 | 80% |
| Al–O | 1.778 | 1 | 0.0024 | 0.0024 | 0.0025 | 0.0027 | 0.0031 | 0.0037 | 75% |
| Al–O | 1.785 | 1 | 0.0024 | 0.0024 | 0.0025 | 0.0027 | 0.0032 | 0.0038 | 77% |
| Al–O | 1.785 | 1 | 0.0024 | 0.0024 | 0.0025 | 0.0027 | 0.0032 | 0.0038 | 77% |
| Al–O | 1.785 | 1 | 0.0024 | 0.0024 | 0.0025 | 0.0027 | 0.0031 | 0.0037 | 77% |
| Al–O | 1.785 | 1 | 0.0024 | 0.0024 | 0.0025 | 0.0027 | 0.0032 | 0.0038 | 79% |
| Al–O | 1.791 | 1 | 0.0024 | 0.0024 | 0.0025 | 0.0027 | 0.0032 | 0.0038 | 75% |
| Al–O | 1.792 | 1 | 0.0025 | 0.0025 | 0.0026 | 0.0028 | 0.0033 | 0.0039 | 75% |
| Al–O | 1.792 | 1 | 0.0025 | 0.0025 | 0.0026 | 0.0028 | 0.0033 | 0.0039 | 80% |
| Al–O | 1.792 | 1 | 0.0025 | 0.0025 | 0.0026 | 0.0028 | 0.0033 | 0.0039 | 77% |
| Al–O | 1.792 | 1 | 0.0025 | 0.0025 | 0.0026 | 0.0028 | 0.0032 | 0.0039 | 75% |
| Al–O | 1.793 | 1 | 0.0025 | 0.0025 | 0.0026 | 0.0028 | 0.0034 | 0.0040 | 74% |
| Al–O | 1.794 | 1 | 0.0025 | 0.0025 | 0.0026 | 0.0028 | 0.0033 | 0.0039 | 76% |
| Al–O | 1.795 | 1 | 0.0025 | 0.0025 | 0.0026 | 0.0028 | 0.0033 | 0.0039 | 76% |
| Al–O | 1.796 | 1 | 0.0025 | 0.0025 | 0.0026 | 0.0028 | 0.0033 | 0.0039 | 77% |
| Al–O | 1.796 | 1 | 0.0025 | 0.0025 | 0.0026 | 0.0028 | 0.0033 | 0.0040 | 75% |
| Al–O | 1.798 | 1 | 0.0025 | 0.0025 | 0.0026 | 0.0028 | 0.0033 | 0.0039 | 75% |
| Al–O | 1.801 | 1 | 0.0025 | 0.0026 | 0.0027 | 0.0029 | 0.0035 | 0.0042 | 81% |
| Al–O | 1.803 | 1 | 0.0025 | 0.0025 | 0.0026 | 0.0029 | 0.0034 | 0.0041 | 77% |
| Al–O | 1.804 | 1 | 0.0025 | 0.0025 | 0.0026 | 0.0028 | 0.0034 | 0.0040 | 75% |
| Al–O | 1.804 | 1 | 0.0025 | 0.0025 | 0.0026 | 0.0029 | 0.0034 | 0.0041 | 79% |
| Al–O | 1.806 | 1 | 0.0026 | 0.0026 | 0.0027 | 0.0029 | 0.0034 | 0.0041 | 74% |
| Al–O | 1.812 | 1 | 0.0026 | 0.0027 | 0.0028 | 0.0031 | 0.0037 | 0.0045 | 73% |
| Al–O | 1.813 | 1 | 0.0026 | 0.0026 | 0.0028 | 0.0030 | 0.0037 | 0.0044 | 79% |
| Al–O | 1.813 | 1 | 0.0026 | 0.0026 | 0.0027 | 0.0030 | 0.0036 | 0.0043 | 78% |
| Al–O | 1.813 | 1 | 0.0026 | 0.0026 | 0.0027 | 0.0030 | 0.0036 | 0.0044 | 75% |
| Al–O | 1.814 | 1 | 0.0026 | 0.0026 | 0.0027 | 0.0030 | 0.0036 | 0.0044 | 73% |
| Al–O | 1.814 | 1 | 0.0026 | 0.0026 | 0.0027 | 0.0030 | 0.0036 | 0.0043 | 77% |
| Al–O | 1.815 | 1 | 0.0026 | 0.0027 | 0.0028 | 0.0031 | 0.0037 | 0.0044 | 75% |
| Al–O | 1.817 | 1 | 0.0027 | 0.0027 | 0.0029 | 0.0031 | 0.0038 | 0.0046 | 80% |
| Al–O | 1.818 | 1 | 0.0027 | 0.0027 | 0.0028 | 0.0031 | 0.0038 | 0.0045 | 72% |
| Al–O | 1.822 | 1 | 0.0027 | 0.0027 | 0.0028 | 0.0031 | 0.0038 | 0.0045 | 77% |
| Al–O | 1.822 | 1 | 0.0027 | 0.0027 | 0.0028 | 0.0031 | 0.0037 | 0.0045 | 78% |
| Al–O | 1.826 | 1 | 0.0027 | 0.0027 | 0.0028 | 0.0031 | 0.0038 | 0.0046 | 73% |
| Al–O | 1.829 | 1 | 0.0027 | 0.0027 | 0.0029 | 0.0032 | 0.0039 | 0.0047 | 73% |
| Al–O | 1.844 | 1 | 0.0029 | 0.0029 | 0.0031 | 0.0035 | 0.0043 | 0.0052 | 73% |
| Ca–O | 3.218 | 1 | 0.0088 | 0.0157 | 0.0275 | 0.0400 | 0.0590 | 0.0783 | −3% |
| Ca–O | 3.345 | 1 | 0.0080 | 0.0127 | 0.0214 | 0.0308 | 0.0453 | 0.0599 | 7% |
| Ca–O | 3.638 | 1 | 0.0073 | 0.0098 | 0.0155 | 0.0220 | 0.0320 | 0.0423 | 21% |
| Ca–O | 3.689 | 1 | 0.0072 | 0.0098 | 0.0156 | 0.0220 | 0.0321 | 0.0424 | 20% |
| Ca–O | 3.868 | 1 | 0.0073 | 0.0101 | 0.0160 | 0.0227 | 0.0331 | 0.0437 | 25% |
| Ca–O | 3.925 | 1 | 0.0072 | 0.0101 | 0.0162 | 0.0230 | 0.0336 | 0.0443 | 20% |
| Al–S | 2.101 | 1 | 0.0020 | 0.0020 | 0.0021 | 0.0023 | 0.0028 | 0.0034 | 88% |
| Al–S | 2.126 | 1 | 0.0021 | 0.0021 | 0.0022 | 0.0025 | 0.0031 | 0.0037 | 87% |
| Al–S | 2.141 | 1 | 0.0021 | 0.0021 | 0.0022 | 0.0025 | 0.0031 | 0.0039 | 85% |
| Al–S | 2.142 | 1 | 0.0021 | 0.0021 | 0.0023 | 0.0026 | 0.0032 | 0.0039 | 87% |
| Al–S | 2.162 | 1 | 0.0022 | 0.0022 | 0.0024 | 0.0027 | 0.0034 | 0.0042 | 84% |
| Al–S | 2.165 | 1 | 0.0022 | 0.0023 | 0.0024 | 0.0028 | 0.0035 | 0.0043 | 85% |
| Al–S | 2.166 | 1 | 0.0022 | 0.0023 | 0.0024 | 0.0028 | 0.0035 | 0.0043 | 84% |
| Al–S | 2.170 | 1 | 0.0023 | 0.0023 | 0.0025 | 0.0028 | 0.0035 | 0.0044 | 84% |
| Al–S | 2.171 | 1 | 0.0023 | 0.0024 | 0.0026 | 0.0030 | 0.0038 | 0.0048 | 85% |
| Al–S | 2.173 | 1 | 0.0023 | 0.0023 | 0.0025 | 0.0028 | 0.0036 | 0.0045 | 85% |
| Al–S | 2.175 | 1 | 0.0023 | 0.0023 | 0.0025 | 0.0029 | 0.0036 | 0.0045 | 85% |
| Al–S | 2.186 | 1 | 0.0023 | 0.0024 | 0.0026 | 0.0030 | 0.0038 | 0.0047 | 84% |
| S–Cl | 3.318 | 1 | 0.0051 | 0.0066 | 0.0104 | 0.0147 | 0.0215 | 0.0283 | 60% |
| S–Cl | 3.365 | 1 | 0.0050 | 0.0063 | 0.0098 | 0.0138 | 0.0200 | 0.0264 | 52% |
| S–Cl | 3.390 | 1 | 0.0053 | 0.0072 | 0.0116 | 0.0164 | 0.0240 | 0.0317 | 49% |
| S–Cl | 3.455 | 1 | 0.0055 | 0.0078 | 0.0128 | 0.0182 | 0.0267 | 0.0353 | 47% |
| S–Cl | 3.493 | 1 | 0.0054 | 0.0080 | 0.0133 | 0.0190 | 0.0279 | 0.0369 | 43% |
| S–Cl | 3.534 | 1 | 0.0053 | 0.0071 | 0.0113 | 0.0160 | 0.0233 | 0.0308 | 38% |
| S–Cl | 3.594 | 1 | 0.0061 | 0.0100 | 0.0172 | 0.0249 | 0.0368 | 0.0487 | 26% |
| S–Cl | 3.627 | 1 | 0.0060 | 0.0093 | 0.0156 | 0.0225 | 0.0331 | 0.0438 | 32% |
| S–Cl | 3.654 | 1 | 0.0063 | 0.0087 | 0.0144 | 0.0207 | 0.0304 | 0.0402 | 46% |
| S–Cl | 3.665 | 1 | 0.0055 | 0.0074 | 0.0117 | 0.0167 | 0.0244 | 0.0322 | 46% |
| S–Cl | 3.666 | 1 | 0.0060 | 0.0091 | 0.0153 | 0.0220 | 0.0324 | 0.0429 | 34% |
| S–Cl | 3.680 | 1 | 0.0057 | 0.0082 | 0.0135 | 0.0194 | 0.0284 | 0.0376 | 29% |
| S–Cl | 3.723 | 1 | 0.0064 | 0.0103 | 0.0176 | 0.0254 | 0.0375 | 0.0497 | 32% |
| S–Cl | 3.732 | 1 | 0.0052 | 0.0077 | 0.0125 | 0.0179 | 0.0262 | 0.0347 | 33% |
| S–Cl | 3.746 | 1 | 0.0061 | 0.0090 | 0.0149 | 0.0214 | 0.0315 | 0.0416 | 30% |
| S–Cl | 3.801 | 1 | 0.0062 | 0.0098 | 0.0166 | 0.0239 | 0.0353 | 0.0467 | 23% |
| S–Cl | 3.804 | 1 | 0.0055 | 0.0076 | 0.0123 | 0.0175 | 0.0256 | 0.0339 | 40% |
| S–Cl | 3.808 | 1 | 0.0056 | 0.0085 | 0.0142 | 0.0204 | 0.0300 | 0.0397 | 23% |
| S–Cl | 3.834 | 1 | 0.0060 | 0.0087 | 0.0144 | 0.0206 | 0.0303 | 0.0401 | 30% |
| S–Cl | 3.868 | 1 | 0.0058 | 0.0084 | 0.0138 | 0.0198 | 0.0290 | 0.0384 | 30% |
| S–Cl | 3.888 | 1 | 0.0067 | 0.0103 | 0.0175 | 0.0254 | 0.0374 | 0.0495 | 35% |
| Ca–S | 2.621 | 1 | 0.0030 | 0.0032 | 0.0040 | 0.0052 | 0.0072 | 0.0093 | 79% |
| Ca–S | 2.650 | 1 | 0.0032 | 0.0034 | 0.0043 | 0.0056 | 0.0079 | 0.0102 | 79% |
| Ca–S | 2.651 | 1 | 0.0032 | 0.0034 | 0.0043 | 0.0055 | 0.0077 | 0.0100 | 80% |
| Ca–S | 2.691 | 1 | 0.0032 | 0.0035 | 0.0046 | 0.0060 | 0.0084 | 0.0110 | 66% |
| Ca–S | 2.699 | 1 | 0.0034 | 0.0036 | 0.0048 | 0.0063 | 0.0089 | 0.0116 | 72% |
| Ca–S | 2.700 | 1 | 0.0033 | 0.0035 | 0.0045 | 0.0059 | 0.0082 | 0.0107 | 72% |
| Ca–S | 2.719 | 1 | 0.0033 | 0.0037 | 0.0048 | 0.0064 | 0.0090 | 0.0118 | 65% |
| Ca–S | 2.726 | 1 | 0.0035 | 0.0038 | 0.0051 | 0.0067 | 0.0095 | 0.0124 | 73% |
| Ca–S | 2.745 | 1 | 0.0037 | 0.0040 | 0.0054 | 0.0073 | 0.0103 | 0.0135 | 70% |
| Ca–S | 2.747 | 1 | 0.0036 | 0.0039 | 0.0052 | 0.0070 | 0.0099 | 0.0129 | 71% |
| Ca–S | 2.749 | 1 | 0.0036 | 0.0040 | 0.0055 | 0.0075 | 0.0106 | 0.0138 | 67% |
| Ca–S | 2.765 | 1 | 0.0037 | 0.0040 | 0.0055 | 0.0074 | 0.0104 | 0.0136 | 64% |
| Ca–S | 2.776 | 1 | 0.0039 | 0.0043 | 0.0059 | 0.0080 | 0.0115 | 0.0150 | 70% |
| Ca–S | 2.778 | 1 | 0.0039 | 0.0045 | 0.0063 | 0.0085 | 0.0122 | 0.0159 | 62% |
| Ca–S | 2.788 | 1 | 0.0038 | 0.0045 | 0.0063 | 0.0087 | 0.0124 | 0.0162 | 59% |
| Ca–S | 2.790 | 1 | 0.0039 | 0.0044 | 0.0062 | 0.0084 | 0.0120 | 0.0157 | 63% |
| Ca–S | 2.796 | 1 | 0.0042 | 0.0047 | 0.0066 | 0.0090 | 0.0129 | 0.0169 | 73% |
| Ca–S | 2.807 | 1 | 0.0042 | 0.0047 | 0.0066 | 0.0090 | 0.0128 | 0.0168 | 67% |
| Ca–S | 2.811 | 1 | 0.0043 | 0.0052 | 0.0078 | 0.0108 | 0.0156 | 0.0205 | 55% |
| Ca–S | 2.813 | 1 | 0.0042 | 0.0048 | 0.0067 | 0.0092 | 0.0132 | 0.0173 | 65% |
| Ca–S | 2.818 | 1 | 0.0042 | 0.0049 | 0.0070 | 0.0097 | 0.0139 | 0.0183 | 59% |
| Ca–S | 2.837 | 1 | 0.0043 | 0.0050 | 0.0074 | 0.0102 | 0.0147 | 0.0193 | 54% |
| Ca–S | 2.841 | 1 | 0.0044 | 0.0051 | 0.0074 | 0.0102 | 0.0147 | 0.0194 | 60% |
| Ca–S | 2.841 | 1 | 0.0044 | 0.0051 | 0.0075 | 0.0103 | 0.0149 | 0.0195 | 59% |
| Ca–S | 2.850 | 1 | 0.0046 | 0.0053 | 0.0077 | 0.0106 | 0.0153 | 0.0201 | 60% |
| Ca–S | 2.857 | 1 | 0.0043 | 0.0051 | 0.0074 | 0.0102 | 0.0147 | 0.0193 | 55% |
| Ca–S | 2.861 | 1 | 0.0044 | 0.0052 | 0.0076 | 0.0105 | 0.0152 | 0.0199 | 57% |
| Ca–S | 2.861 | 1 | 0.0048 | 0.0058 | 0.0089 | 0.0124 | 0.0180 | 0.0237 | 64% |
| Ca–S | 2.879 | 1 | 0.0050 | 0.0060 | 0.0090 | 0.0127 | 0.0184 | 0.0242 | 61% |
| Ca–S | 2.884 | 1 | 0.0047 | 0.0056 | 0.0084 | 0.0117 | 0.0169 | 0.0222 | 53% |
| Ca–S | 2.933 | 1 | 0.0051 | 0.0064 | 0.0099 | 0.0139 | 0.0203 | 0.0267 | 43% |
| Ca–S | 2.971 | 1 | 0.0056 | 0.0085 | 0.0141 | 0.0203 | 0.0298 | 0.0394 | 34% |
| Ca–S | 3.011 | 1 | 0.0063 | 0.0090 | 0.0150 | 0.0216 | 0.0318 | 0.0421 | 37% |
| Ca–S | 3.374 | 1 | 0.0118 | 0.0301 | 0.0571 | 0.0847 | 0.1265 | 0.1683 | −16% |
| Cl–Cl | 3.340 | 1 | 0.0055 | 0.0076 | 0.0123 | 0.0175 | 0.0256 | 0.0339 | 57% |
| Cl–Cl | 3.421 | 1 | 0.0061 | 0.0094 | 0.0158 | 0.0228 | 0.0335 | 0.0444 | 57% |
| Cl–Cl | 3.497 | 1 | 0.0055 | 0.0072 | 0.0114 | 0.0163 | 0.0238 | 0.0314 | 55% |
| Cl–Cl | 3.515 | 1 | 0.0056 | 0.0073 | 0.0116 | 0.0166 | 0.0242 | 0.0320 | 51% |
| Cl–Cl | 3.519 | 1 | 0.0055 | 0.0073 | 0.0117 | 0.0167 | 0.0244 | 0.0323 | 40% |
| Cl–Cl | 3.581 | 1 | 0.0072 | 0.0115 | 0.0199 | 0.0289 | 0.0427 | 0.0566 | 63% |
| Cl–Cl | 3.616 | 1 | 0.0061 | 0.0083 | 0.0136 | 0.0195 | 0.0287 | 0.0380 | 48% |
| Cl–Cl | 3.628 | 1 | 0.0069 | 0.0099 | 0.0167 | 0.0241 | 0.0355 | 0.0471 | 48% |
| Cl–Cl | 3.670 | 1 | 0.0074 | 0.0120 | 0.0209 | 0.0304 | 0.0449 | 0.0596 | 44% |
| Cl–Cl | 3.680 | 1 | 0.0065 | 0.0093 | 0.0155 | 0.0223 | 0.0329 | 0.0435 | 52% |
| Cl–Cl | 3.681 | 1 | 0.0077 | 0.0130 | 0.0229 | 0.0334 | 0.0494 | 0.0656 | 44% |
| Cl–Cl | 3.693 | 1 | 0.0069 | 0.0101 | 0.0172 | 0.0248 | 0.0366 | 0.0485 | 37% |
| Cl–Cl | 3.703 | 1 | 0.0075 | 0.0125 | 0.0218 | 0.0318 | 0.0471 | 0.0625 | 41% |
| Cl–Cl | 3.786 | 1 | 0.0069 | 0.0107 | 0.0182 | 0.0264 | 0.0390 | 0.0518 | 42% |
| Cl–Cl | 3.803 | 1 | 0.0072 | 0.0117 | 0.0204 | 0.0296 | 0.0438 | 0.0581 | 39% |
| Cl–Cl | 3.824 | 1 | 0.0096 | 0.0186 | 0.0341 | 0.0502 | 0.0746 | 0.0992 | 22% |
| Cl–Cl | 3.850 | 1 | 0.0077 | 0.0141 | 0.0250 | 0.0366 | 0.0543 | 0.0722 | 13% |
| Cl–Cl | 3.873 | 1 | 0.0098 | 0.0192 | 0.0352 | 0.0519 | 0.0772 | 0.1026 | 18% |
| Cl–Cl | 3.893 | 1 | 0.0077 | 0.0126 | 0.0220 | 0.0320 | 0.0474 | 0.0629 | 21% |
| Cl–Cl | 3.893 | 1 | 0.0086 | 0.0160 | 0.0288 | 0.0423 | 0.0628 | 0.0834 | 20% |
| Cl–Cl | 3.912 | 1 | 0.0069 | 0.0112 | 0.0195 | 0.0283 | 0.0418 | 0.0555 | 30% |
| Cl–Cl | 3.934 | 1 | 0.0075 | 0.0122 | 0.0212 | 0.0309 | 0.0458 | 0.0607 | 14% |
| Cl–Cl | 3.944 | 1 | 0.0070 | 0.0112 | 0.0194 | 0.0282 | 0.0417 | 0.0553 | 29% |
| Cl–Cl | 3.949 | 1 | 0.0070 | 0.0117 | 0.0205 | 0.0298 | 0.0441 | 0.0585 | 28% |
| Cl–Cl | 3.986 | 1 | 0.0081 | 0.0145 | 0.0259 | 0.0380 | 0.0563 | 0.0748 | 25% |
| Cl–Cl | 3.991 | 1 | 0.0081 | 0.0144 | 0.0257 | 0.0376 | 0.0558 | 0.0741 | 29% |
| Cl–Cl | 4.010 | 1 | 0.0079 | 0.0134 | 0.0237 | 0.0347 | 0.0514 | 0.0683 | 45% |
| Cl–Cl | 4.042 | 1 | 0.0083 | 0.0154 | 0.0276 | 0.0405 | 0.0601 | 0.0798 | 41% |
| Cl–Cl | 4.044 | 1 | 0.0082 | 0.0148 | 0.0265 | 0.0388 | 0.0575 | 0.0764 | 21% |
| Cl–Cl | 4.047 | 1 | 0.0070 | 0.0113 | 0.0196 | 0.0285 | 0.0422 | 0.0559 | 25% |
| Cl–Cl | 4.056 | 1 | 0.0079 | 0.0136 | 0.0241 | 0.0352 | 0.0522 | 0.0693 | 25% |
| Cl–Cl | 4.064 | 1 | 0.0070 | 0.0112 | 0.0193 | 0.0280 | 0.0413 | 0.0548 | 30% |
| Cl–Cl | 4.089 | 1 | 0.0078 | 0.0130 | 0.0230 | 0.0336 | 0.0497 | 0.0660 | 23% |
| Cl–Cl | 4.095 | 1 | 0.0081 | 0.0138 | 0.0246 | 0.0359 | 0.0533 | 0.0708 | 24% |
| Cl–Cl | 4.098 | 1 | 0.0099 | 0.0199 | 0.0365 | 0.0539 | 0.0802 | 0.1066 | 20% |
| Cl–Cl | 4.103 | 1 | 0.0069 | 0.0115 | 0.0199 | 0.0290 | 0.0428 | 0.0568 | 20% |
| Cl–Cl | 4.108 | 1 | 0.0075 | 0.0129 | 0.0228 | 0.0333 | 0.0493 | 0.0654 | 45% |
| Cl–Cl | 4.129 | 1 | 0.0089 | 0.0158 | 0.0284 | 0.0416 | 0.0618 | 0.0822 | 19% |
| Cl–Cl | 4.137 | 1 | 0.0117 | 0.0270 | 0.0508 | 0.0753 | 0.1123 | 0.1495 | 7% |
| Cl–Cl | 4.206 | 1 | 0.0070 | 0.0118 | 0.0207 | 0.0301 | 0.0445 | 0.0590 | 17% |
| Cl–Cl | 4.208 | 1 | 0.0073 | 0.0121 | 0.0211 | 0.0308 | 0.0456 | 0.0605 | 28% |
| Cl–Cl | 4.254 | 1 | 0.0073 | 0.0122 | 0.0213 | 0.0311 | 0.0460 | 0.0610 | 28% |
| Ca–Cl | 2.681 | 1 | 0.0037 | 0.0041 | 0.0056 | 0.0075 | 0.0107 | 0.0140 | 78% |
| Ca–Cl | 2.686 | 1 | 0.0037 | 0.0041 | 0.0057 | 0.0077 | 0.0109 | 0.0143 | 78% |
| Ca–Cl | 2.701 | 1 | 0.0039 | 0.0043 | 0.0060 | 0.0081 | 0.0116 | 0.0152 | 77% |
| Ca–Cl | 2.710 | 1 | 0.0040 | 0.0046 | 0.0065 | 0.0090 | 0.0129 | 0.0169 | 76% |
| Ca–Cl | 2.711 | 1 | 0.0040 | 0.0044 | 0.0063 | 0.0086 | 0.0123 | 0.0161 | 73% |
| Ca–Cl | 2.712 | 1 | 0.0039 | 0.0043 | 0.0061 | 0.0082 | 0.0118 | 0.0154 | 69% |
| Ca–Cl | 2.714 | 1 | 0.0039 | 0.0043 | 0.0061 | 0.0083 | 0.0118 | 0.0155 | 67% |
| Ca–Cl | 2.714 | 1 | 0.0038 | 0.0044 | 0.0062 | 0.0084 | 0.0121 | 0.0158 | 72% |
| Ca–Cl | 2.715 | 1 | 0.0041 | 0.0046 | 0.0065 | 0.0089 | 0.0128 | 0.0168 | 75% |
| Ca–Cl | 2.719 | 1 | 0.0038 | 0.0043 | 0.0060 | 0.0081 | 0.0116 | 0.0152 | 64% |
| Ca–Cl | 2.724 | 1 | 0.0039 | 0.0043 | 0.0061 | 0.0083 | 0.0118 | 0.0155 | 73% |
| Ca–Cl | 2.727 | 1 | 0.0040 | 0.0045 | 0.0063 | 0.0087 | 0.0124 | 0.0163 | 72% |
| Ca–Cl | 2.728 | 1 | 0.0040 | 0.0044 | 0.0063 | 0.0086 | 0.0123 | 0.0161 | 71% |
| Ca–Cl | 2.734 | 1 | 0.0041 | 0.0046 | 0.0066 | 0.0091 | 0.0131 | 0.0172 | 72% |
| Ca–Cl | 2.747 | 1 | 0.0041 | 0.0048 | 0.0070 | 0.0097 | 0.0139 | 0.0183 | 67% |
| Ca–Cl | 2.751 | 1 | 0.0041 | 0.0047 | 0.0068 | 0.0094 | 0.0135 | 0.0177 | 67% |
| Ca–Cl | 2.752 | 1 | 0.0041 | 0.0049 | 0.0071 | 0.0099 | 0.0143 | 0.0187 | 69% |
| Ca–Cl | 2.753 | 1 | 0.0041 | 0.0049 | 0.0071 | 0.0098 | 0.0142 | 0.0186 | 68% |
| Ca–Cl | 2.754 | 1 | 0.0041 | 0.0048 | 0.0069 | 0.0095 | 0.0137 | 0.0180 | 66% |
| Ca–Cl | 2.759 | 1 | 0.0041 | 0.0049 | 0.0072 | 0.0100 | 0.0144 | 0.0190 | 63% |
| Ca–Cl | 2.760 | 1 | 0.0040 | 0.0046 | 0.0066 | 0.0091 | 0.0131 | 0.0172 | 57% |
| Ca–Cl | 2.761 | 1 | 0.0041 | 0.0047 | 0.0068 | 0.0094 | 0.0136 | 0.0178 | 62% |
| Ca–Cl | 2.769 | 1 | 0.0050 | 0.0065 | 0.0103 | 0.0146 | 0.0213 | 0.0281 | 83% |
| Ca–Cl | 2.773 | 1 | 0.0045 | 0.0053 | 0.0078 | 0.0109 | 0.0157 | 0.0207 | 69% |
| Ca–Cl | 2.773 | 1 | 0.0043 | 0.0053 | 0.0079 | 0.0110 | 0.0159 | 0.0209 | 64% |
| Ca–Cl | 2.774 | 1 | 0.0045 | 0.0053 | 0.0079 | 0.0110 | 0.0159 | 0.0210 | 63% |
| Ca–Cl | 2.793 | 1 | 0.0047 | 0.0056 | 0.0084 | 0.0118 | 0.0171 | 0.0226 | 61% |
| Ca–Cl | 2.813 | 1 | 0.0051 | 0.0062 | 0.0096 | 0.0136 | 0.0198 | 0.0261 | 64% |
| Ca–Cl | 2.847 | 1 | 0.0051 | 0.0064 | 0.0100 | 0.0142 | 0.0207 | 0.0273 | 62% |
| Ca–Cl | 2.867 | 1 | 0.0054 | 0.0068 | 0.0108 | 0.0153 | 0.0224 | 0.0295 | 53% |
| Ca–Cl | 2.888 | 1 | 0.0056 | 0.0073 | 0.0117 | 0.0168 | 0.0245 | 0.0325 | 49% |
| Ca–Cl | 2.896 | 1 | 0.0055 | 0.0073 | 0.0117 | 0.0167 | 0.0244 | 0.0323 | 55% |
| Ca–Cl | 2.907 | 1 | 0.0056 | 0.0074 | 0.0120 | 0.0171 | 0.0251 | 0.0332 | 48% |
| Ca–Cl | 2.973 | 1 | 0.0070 | 0.0104 | 0.0179 | 0.0259 | 0.0383 | 0.0508 | 27% |
| Ca–Cl | 3.003 | 1 | 0.0075 | 0.0122 | 0.0214 | 0.0313 | 0.0463 | 0.0615 | 18% |
| Ca–Cl | 3.070 | 1 | 0.0079 | 0.0132 | 0.0234 | 0.0342 | 0.0508 | 0.0674 | 24% |
| Ca–Cl | 3.071 | 1 | 0.0095 | 0.0178 | 0.0326 | 0.0481 | 0.0715 | 0.0951 | 17% |
| Ca–Cl | 3.190 | 1 | 0.0101 | 0.0209 | 0.0388 | 0.0573 | 0.0854 | 0.1136 | −2% |
| Ca–Cl | 3.338 | 1 | 0.0112 | 0.0243 | 0.0456 | 0.0676 | 0.1008 | 0.1341 | −16% |
| Ca–Cl | 3.563 | 1 | 0.0125 | 0.0288 | 0.0546 | 0.0810 | 0.1209 | 0.1609 | −18% |

Where a shell is narrow, a measurement sees its thermal σ² and the static variance of its lengths added together. By kind, and split at any gap of over 0.2 Å, these are:

| Pair | Contacts in the primitive cell | Mean length (Å) | Static variance (Å²) | Thermal σ² at 20 K (Å²) | At 300 K | Range of lengths (Å) | Range of σ² at 300 K |
| --- | --- | --- | --- | --- | --- | --- | --- |
| Al–O | 36 | 1.803 | 0.0002 | 0.0025 | 0.0029 | 1.776 to 1.844 | 0.0026 to 0.0035 |
| Ca–O from 3.22 Å | 2 | 3.282 | 0.0040 | 0.0084 | 0.0354 | 3.218 to 3.345 | 0.0308 to 0.0400 |
| Ca–O from 3.64 Å | 4 | 3.780 | 0.0143 | 0.0073 | 0.0224 | 3.638 to 3.925 | 0.0220 to 0.0230 |
| Al–S | 12 | 2.157 | 0.0005 | 0.0022 | 0.0027 | 2.101 to 2.186 | 0.0023 to 0.0030 |
| S–Cl | 21 | 3.650 | 0.0272 | 0.0057 | 0.0198 | 3.318 to 3.888 | 0.0138 to 0.0254 |
| Ca–S from 2.62 Å | 33 | 2.796 | 0.0077 | 0.0041 | 0.0095 | 2.621 to 3.011 | 0.0052 to 0.0216 |
| Ca–S from 3.37 Å | 1 | 3.374 | 0.0000 | 0.0118 | 0.0847 | 3.374 to 3.374 | 0.0847 to 0.0847 |
| Cl–Cl | 42 | 3.878 | 0.0539 | 0.0075 | 0.0325 | 3.340 to 4.254 | 0.0163 to 0.0753 |
| Ca–Cl from 2.68 Å | 39 | 2.814 | 0.0209 | 0.0050 | 0.0157 | 2.681 to 3.338 | 0.0075 to 0.0676 |
| Ca–Cl from 3.56 Å | 1 | 3.563 | 0.0000 | 0.0125 | 0.0810 | 3.563 to 3.563 | 0.0810 to 0.0810 |

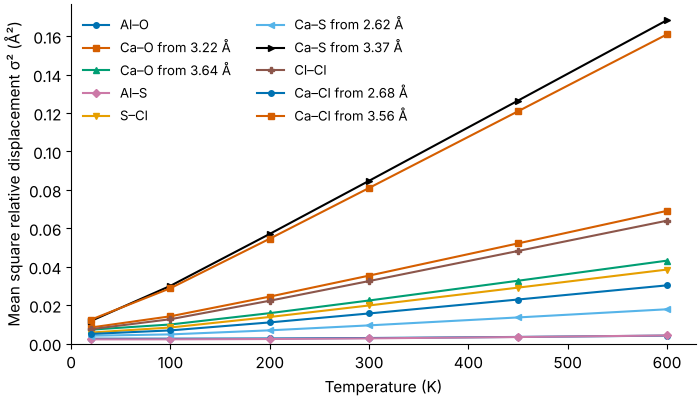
The mean σ² of each kind of near contact in S6. A stiff bond has a small value that rises slowly.

#### Pair distribution

Every pair within 13.5 Å adds a Gaussian of variance σ² at its distance. With ρᵢⱼ(r) the pairs of two elements per Å and per atom, each counted from both of its atoms, ρ the atoms per Å³ and w an element's weight, G(r) = Σ wᵢ·wⱼ·ρᵢⱼ(r)/(⟨w⟩²·r) − 4πr·ρ. Here ρ = 1/20.923. For X-rays w is taken as the atomic number, and for neutrons it is the natural element's scattering length in pymatgen's table. At 300 K, in 1/Å²:

| r (Å) | X-rays | neutrons |
| --- | --- | --- |
| 1.20 | −0.72 | −0.72 |
| 1.30 | −0.78 | −0.78 |
| 1.40 | −0.84 | −0.84 |
| 1.50 | −0.90 | −0.90 |
| 1.60 | −0.96 | −0.96 |
| 1.70 | −0.59 | −0.37 |
| 1.80 | 1.18 | 2.34 |
| 1.90 | −0.66 | −0.42 |
| 2.00 | −1.17 | −1.18 |
| 2.10 | −0.48 | −0.97 |
| 2.20 | −0.42 | −0.99 |
| 2.30 | −1.33 | −1.36 |
| 2.40 | −1.43 | −1.43 |
| 2.50 | −1.28 | −1.33 |
| 2.60 | 0.01 | −0.33 |
| 2.70 | 2.25 | 1.79 |
| 2.80 | 2.49 | 2.75 |
| 2.90 | 0.91 | 1.47 |
| 3.00 | 0.20 | 0.17 |
| 3.10 | 0.15 | −0.24 |
| 3.20 | −0.17 | −0.23 |
| 3.30 | −0.24 | −0.10 |
| 3.40 | −0.36 | −0.17 |
| 3.50 | −0.25 | −0.06 |
| 3.60 | 0.07 | 0.24 |
| 3.70 | 0.28 | 0.33 |
| 3.80 | 0.24 | 0.24 |
| 3.90 | 0.14 | 0.22 |
| 4.00 | 0.12 | 0.27 |
| 4.10 | 0.25 | 0.23 |
| 4.20 | 0.32 | −0.02 |
| 4.30 | 0.17 | −0.35 |
| 4.40 | 0.26 | −0.21 |
| 4.50 | 0.41 | 0.10 |
| 4.60 | −0.06 | −0.39 |
| 4.70 | −0.40 | −0.64 |
| 4.80 | −0.27 | −0.19 |
| 4.90 | −0.13 | 0.12 |
| 5.00 | −0.37 | −0.37 |
| 5.10 | −0.59 | −0.78 |
| 5.20 | −0.53 | −0.75 |
| 5.30 | −0.24 | −0.47 |
| 5.40 | 0.17 | 0.00 |
| 5.50 | 0.30 | 0.42 |
| 5.60 | 0.21 | 0.63 |
| 5.70 | 0.21 | 0.53 |
| 5.80 | 0.36 | 0.22 |
| 5.90 | 0.48 | 0.11 |
| 6.00 | 0.24 | −0.11 |
| 6.10 | 0.05 | −0.25 |
| 6.20 | 0.05 | −0.19 |
| 6.30 | −0.04 | −0.20 |
| 6.40 | −0.20 | −0.23 |
| 6.50 | −0.22 | −0.10 |
| 6.60 | −0.08 | 0.12 |
| 6.70 | −0.09 | 0.09 |
| 6.80 | −0.24 | −0.08 |
| 6.90 | −0.31 | −0.12 |
| 7.00 | −0.29 | −0.11 |
| 7.10 | −0.08 | 0.13 |
| 7.20 | 0.21 | 0.52 |
| 7.30 | 0.48 | 1.01 |
| 7.40 | 0.59 | 1.33 |
| 7.50 | 0.42 | 1.05 |
| 7.60 | 0.25 | 0.38 |
| 7.70 | 0.03 | −0.26 |
| 7.80 | −0.19 | −0.63 |
| 7.90 | −0.18 | −0.68 |
| 8.00 | 0.00 | −0.53 |

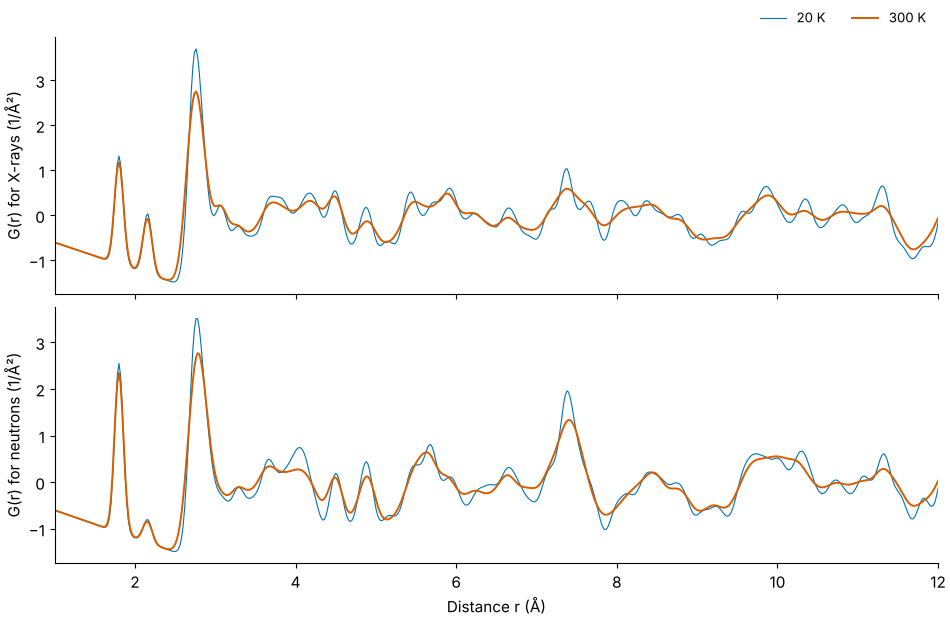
The reduced pair distribution function of S6 at 20 and 300 K, weighted for X-rays and for neutrons. The peaks' widths come from harmonic vibration alone, with no instrument's blur.

#### Kinetic energies and isotopes

An atom's kinetic energy K is half of its share of every mode's energy, and its mean force constant is its mass times its mean square angular frequency. K exceeds the classical 3kT/2 by an amount that, when hot, goes as the force constant over the mass, so among one element's sites the stiffest draws the heavy isotopes most. Modes too soft to count elsewhere are given their classical energy here. For a nominal isotope one unit heavier than the element's mean mass m, whether or not it has one, ln β = (K/kT − 3/2)/(m + 1), to first order in the mass. For the first site below at 300 K that is (58.735/25.852 − 1.5)/(16.00 + 1) = 45.41×10⁻³. Between two phases at equilibrium the difference of their 1000 ln β is the vibrational part of the fractionation, per thousand. In the heaviest elements the nucleus's size matters more.

| Element | Atoms | Nearest neighbour (Å) | K at 20 K (meV) | K at 300 K | K at 600 K | Force constant (N/m) | 1000 ln β at 300 K | At 600 K |
| --- | --- | --- | --- | --- | --- | --- | --- | --- |
| O | 1 | 1.793 | 47.862 | 58.735 | 88.623 | 292 | 45.41 | 12.59 |
| O | 1 | 1.778 | 47.961 | 58.952 | 88.781 | 297 | 45.91 | 12.77 |
| O | 1 | 1.798 | 46.655 | 57.906 | 88.141 | 279 | 43.53 | 12.04 |
| O | 1 | 1.804 | 47.452 | 58.578 | 88.562 | 291 | 45.05 | 12.52 |
| O | 1 | 1.792 | 48.541 | 59.574 | 89.198 | 309 | 47.32 | 13.25 |
| O | 1 | 1.785 | 48.895 | 59.829 | 89.354 | 313 | 47.90 | 13.42 |
| O | 1 | 1.776 | 48.909 | 60.036 | 89.517 | 318 | 48.37 | 13.61 |
| O | 1 | 1.794 | 47.833 | 58.960 | 88.810 | 298 | 45.93 | 12.80 |
| O | 1 | 1.785 | 47.560 | 58.658 | 88.615 | 293 | 45.24 | 12.58 |
| O | 1 | 1.791 | 48.408 | 59.335 | 89.037 | 304 | 46.78 | 13.06 |
| O | 1 | 1.806 | 47.042 | 58.258 | 88.364 | 286 | 44.33 | 12.30 |
| O | 1 | 1.785 | 47.797 | 59.028 | 88.865 | 300 | 46.08 | 12.87 |
| Al | 1 | 1.798 | 39.061 | 52.914 | 85.224 | 338 | 19.54 | 5.30 |
| Al | 1 | 1.776 | 40.975 | 54.293 | 86.046 | 376 | 21.45 | 5.87 |
| Al | 1 | 1.791 | 39.132 | 52.991 | 85.276 | 341 | 19.65 | 5.34 |
| Al | 1 | 1.804 | 39.575 | 53.284 | 85.443 | 348 | 20.05 | 5.45 |
| Al | 1 | 1.785 | 40.460 | 54.122 | 85.956 | 372 | 21.21 | 5.81 |
| Al | 1 | 1.793 | 39.714 | 53.314 | 85.455 | 349 | 20.09 | 5.46 |
| Al | 1 | 1.778 | 41.430 | 54.587 | 86.220 | 384 | 21.85 | 5.99 |
| Al | 1 | 1.792 | 40.972 | 54.424 | 86.129 | 380 | 21.63 | 5.93 |
| Al | 1 | 1.792 | 40.376 | 53.820 | 85.758 | 363 | 20.79 | 5.67 |
| Al | 1 | 1.796 | 39.042 | 52.878 | 85.199 | 337 | 19.49 | 5.28 |
| Al | 1 | 1.785 | 39.584 | 53.244 | 85.416 | 347 | 20.00 | 5.43 |
| Al | 1 | 1.795 | 39.434 | 53.217 | 85.407 | 347 | 19.96 | 5.43 |
| S | 1 | 2.142 | 24.231 | 44.800 | 80.708 | 163 | 7.05 | 1.84 |
| S | 1 | 2.173 | 22.517 | 44.068 | 80.315 | 142 | 6.19 | 1.61 |
| S | 1 | 2.165 | 22.653 | 44.148 | 80.360 | 145 | 6.28 | 1.64 |
| S | 1 | 2.166 | 23.251 | 44.245 | 80.404 | 147 | 6.40 | 1.67 |
| S | 1 | 2.170 | 22.632 | 44.046 | 80.301 | 142 | 6.16 | 1.61 |
| S | 1 | 2.126 | 23.472 | 44.778 | 80.714 | 164 | 7.02 | 1.85 |
| S | 1 | 2.101 | 23.595 | 45.195 | 80.957 | 177 | 7.51 | 1.99 |
| S | 1 | 2.141 | 23.666 | 44.722 | 80.678 | 162 | 6.95 | 1.83 |
| S | 1 | 2.171 | 20.935 | 43.551 | 80.042 | 128 | 5.59 | 1.45 |
| S | 1 | 2.162 | 21.792 | 43.843 | 80.202 | 137 | 5.93 | 1.55 |
| S | 1 | 2.186 | 22.080 | 43.727 | 80.125 | 132 | 5.79 | 1.50 |
| S | 1 | 2.175 | 21.496 | 43.586 | 80.056 | 129 | 5.63 | 1.46 |
| Cl | 1 | 2.712 | 13.543 | 40.752 | 78.557 | 57 | 2.09 | 0.53 |
| Cl | 1 | 2.681 | 14.213 | 40.753 | 78.555 | 56 | 2.10 | 0.53 |
| Cl | 1 | 2.714 | 13.584 | 40.758 | 78.560 | 57 | 2.10 | 0.53 |
| Cl | 1 | 2.754 | 14.048 | 40.815 | 78.588 | 58 | 2.16 | 0.55 |
| Cl | 1 | 2.715 | 14.311 | 40.766 | 78.562 | 57 | 2.11 | 0.53 |
| Cl | 1 | 2.752 | 14.003 | 40.831 | 78.597 | 59 | 2.18 | 0.55 |
| Cl | 1 | 2.701 | 13.657 | 40.690 | 78.524 | 55 | 2.03 | 0.51 |
| Cl | 1 | 2.711 | 13.633 | 40.571 | 78.462 | 51 | 1.90 | 0.48 |
| Cl | 1 | 2.710 | 13.121 | 40.514 | 78.434 | 50 | 1.84 | 0.47 |
| Cl | 1 | 2.686 | 13.541 | 40.661 | 78.510 | 54 | 2.00 | 0.51 |
| Cl | 1 | 2.714 | 13.375 | 40.639 | 78.499 | 53 | 1.98 | 0.50 |
| Cl | 1 | 2.719 | 13.762 | 40.711 | 78.536 | 55 | 2.05 | 0.52 |
| Ca | 1 | 2.711 | 16.443 | 41.480 | 78.930 | 88 | 2.54 | 0.65 |
| Ca | 1 | 2.700 | 16.195 | 41.557 | 78.974 | 91 | 2.62 | 0.67 |
| Ca | 1 | 2.681 | 17.746 | 41.876 | 79.132 | 101 | 2.92 | 0.74 |
| Ca | 1 | 2.701 | 17.339 | 41.728 | 79.055 | 96 | 2.78 | 0.71 |
| Ca | 1 | 2.651 | 17.531 | 41.891 | 79.145 | 102 | 2.93 | 0.75 |
| Ca | 1 | 2.650 | 16.039 | 41.498 | 78.944 | 89 | 2.56 | 0.65 |
| Ca | 1 | 2.691 | 16.980 | 41.682 | 79.036 | 95 | 2.74 | 0.70 |
| Ca | 1 | 2.710 | 16.420 | 41.458 | 78.918 | 87 | 2.52 | 0.64 |
| Ca | 1 | 2.699 | 15.697 | 41.291 | 78.835 | 82 | 2.37 | 0.60 |
| Ca | 1 | 2.621 | 17.674 | 41.947 | 79.175 | 104 | 2.98 | 0.76 |
| Ca | 1 | 2.765 | 16.648 | 41.526 | 78.954 | 89 | 2.59 | 0.66 |
| Ca | 1 | 2.714 | 16.109 | 41.529 | 78.958 | 90 | 2.59 | 0.66 |

### Limits

As a test, six supercells were drawn from the harmonic phonons' own distribution of displacements, with zero-point motion. This is the rms force that the harmonic constants miss in them, as a share of the whole, at the first of 100, 300 and 600 K where it passes 40%. A large share need not shift an element's mean frequency much.

| T (K) | All atoms of S6 | O | Al | S | Cl | Ca |
| --- | --- | --- | --- | --- | --- | --- |
| 600 | 30% | 23% | 25% | 30% | 48% | 45% |

The motion is harmonic, so the peaks are symmetric. These values have no error bar of their own. For Cl in S6 48% of the rms force isn't harmonic at 600 K, so that element's motion is rough from there. No separate long-range electric term is added to the phonons, so the splitting of longitudinal from transverse optical modes is missing at Γ and rough near it. A shell ends at the widest gap in its distances that begins within 1.35 times the shortest. For loose contacts a small change of structure can move that end far, so their counts and means can't be compared between polymorphs. The Ca–O contacts stop at 3.925 Å, and the next is at 4.291 Å. The S–Cl contacts stop at 3.888 Å, and the next is at 4.082 Å. The Cl–Cl contacts stop at 4.254 Å, and the next is at 4.544 Å.

## Optical properties of CaAlSClO in polymorph S6

It is one ordered structure, in space group P1.

#### Set-up

The cell has 60 atoms, and these vectors in Å, which fix the axes x, y and z and all fractional coordinates: a₁ = (7.3715, -0.0038, 0.0004); a₂ = (2.3633, 11.0845, 0.0149); a₃ = (1.4763, 2.4700, 15.3252). The ground state is that of r²SCAN+rVV10 in VASP, at 600 eV on a 3×2×1 mesh, with 384 valence electrons.

```
       N       E                     dE             d eps       ncg     rms          rms(c)
DAV:   1    -0.607583629323E+03   -0.60758E+03   -0.13460E+01  2835   0.116E+01    0.696E+00
DAV:   2    -0.607586974790E+03   -0.33455E-02   -0.90171E-01  3375   0.437E+00    0.516E+00
DAV:   3    -0.607556562429E+03    0.30412E-01   -0.14375E-01  3360   0.143E+00    0.352E+00
DAV:   4    -0.607556078539E+03    0.48389E-03   -0.40394E-02  3360   0.684E-01    0.263E-01
DAV:   5    -0.607556008311E+03    0.70228E-04   -0.35251E-03  3150   0.268E-01    0.201E-01
DAV:   6    -0.607556036876E+03   -0.28566E-04   -0.10167E-03  3390   0.112E-01    0.161E-01
DAV:   7    -0.607556024353E+03    0.12523E-04   -0.20048E-04  2700   0.610E-02    0.728E-02
DAV:   8    -0.607556051760E+03   -0.27407E-04   -0.12579E-04  2865   0.321E-02    0.282E-02
DAV:   9    -0.607556037902E+03    0.13857E-04   -0.17309E-05  1830   0.309E-02
   1 F= -.60755604E+03 E0= -.60755604E+03  d E =-.940627E-14
```

Its density was then held while many empty bands were found on other meshes. ε₂ is the sum of the squared dipoles of all the vertical transitions at each energy, integrated by tetrahedra, and ε₁ follows from it by the Kramers–Kronig relation. This treats electrons and holes as independent, so it has no excitons, no local fields and no transitions that need a phonon. These are the optical run's main settings.

```
ENCUT = 600
NBANDS = 538
ISMEAR = -5
SIGMA = 0.03
METAGGA = R2SCAN
LUSE_VDW = True
BPARAM = 11.95
CPARAM = 0.0093
ICHARG = 11
LOPTICS = True
OMEGAMAX = 120
NEDOS = 12001
CSHIFT = 1e-06
```

#### Convergence

On the 2×2×2 mesh VASP's real part begins with the static tensor:

```
  frequency dependent      REAL DIELECTRIC FUNCTION (independent particle, no local field effects) density-density
     E(ev)        X           Y           Z          XY          YZ          ZX
    0.000000    3.526257    3.435019    3.534707    0.008279   -0.005672    0.003218
```

On the 4×2×2 mesh VASP's real part begins with the static tensor:

```
  frequency dependent      REAL DIELECTRIC FUNCTION (independent particle, no local field effects) density-density
     E(ev)        X           Y           Z          XY          YZ          ZX
    0.000000    3.465639    3.436415    3.536027    0.009004   -0.005891    0.003023
```

| Mesh | Distinct points | Bands | Complete to (eV) | Least direct gap (eV) | ε₁(0) along x | Along y | Along z | Mean |
| --- | --- | --- | --- | --- | --- | --- | --- | --- |
| 2×2×2 | 8 | 540 | 20.53 | 3.407 | 3.526 | 3.435 | 3.535 | 3.499 |
| 4×2×2 | 12 | 540 | 20.48 | 3.407 | 3.466 | 3.436 | 3.536 | 3.479 |

A run is complete up to its top band's lowest level, measured from the valence top. VASP rounds the number of bands up to suit its processors, so two meshes can have unlike numbers. The finer mesh is the one used from here on. As a check, the static limit was also summed directly from the dipoles at the mesh's points, as ε = 1 + (8π e²/V) Σ w r²/ΔE, where r² is the squared dipole as a mean over x, y and z, with e² = 14.400 eV Å, V = 1252.07 Å³ and w each point's weight with its spins. That gives 3.480, against 3.479 from VASP. Up to 18 eV, where both runs are complete, this sum is 3.343 on the coarser mesh and 3.319 on the finer. The table shows how this sum and the oscillator strengths build up with the transitions' energy.

| Up to (eV) | ε₁(0) so far | Electrons' worth of strength |
| --- | --- | --- |
| 4 | 1.009 | 0.12 |
| 5 | 1.090 | 1.67 |
| 6 | 1.286 | 7.25 |
| 7 | 1.669 | 22.06 |
| 8 | 2.077 | 42.82 |
| 9 | 2.393 | 63.50 |
| 10 | 2.611 | 81.27 |
| 11 | 2.767 | 96.79 |
| 12 | 2.896 | 112.33 |
| 14 | 3.112 | 145.18 |
| 16 | 3.245 | 172.06 |
| 18 | 3.319 | 191.27 |
| 20 | 3.358 | 204.00 |
| 22 | 3.381 | 212.99 |
| 24 | 3.393 | 218.70 |
| 26 | 3.403 | 224.43 |
| 28 | 3.449 | 255.35 |
| 30 | 3.469 | 269.90 |
| all | 3.480 | 281.63 |

A complete set of bands would give about the cell's 384 electrons, so 102 are missing, all in transitions above 20.48 eV. One electron's strength at the energy ΔE adds (4π e² ħ²/mV)/ΔE² = 1.10 eV²/ΔE² to the static permittivity. So the permittivity here is too low, by at most 102 × 1.10/20.48² = 0.27, and by less as far as those transitions lie higher.

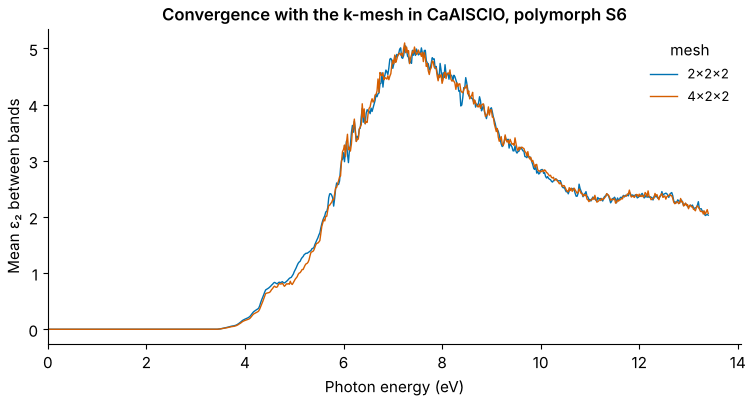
The mean ε₂ of transitions between bands on each k-mesh, as calculated, with no shift and no further smoothing.

#### The gap

The band edges were sought on the finer mesh and in a further run at the held density, at Γ and at the band edges' own points. These are VASP's levels in eV round the gap, where the edges and the least direct gap lie.

```
 k-point     2 :       0.0000    0.5000    0.0000
  band No.  band energies     occupation
    191       3.2366      2.00000
    192       3.4979      2.00000
    193       7.2132      0.00000
    194       7.3083      0.00000
 k-point     1 :       0.0000    0.0000    0.0000
  band No.  band energies     occupation
    191       3.2026      2.00000
    192       3.4330      2.00000
    193       6.8396      0.00000
    194       7.3785      0.00000
```

So r²SCAN+rVV10 has the valence top at (0, 0.5, 0) and the conduction bottom at Γ, and its gap is 6.8396 − 3.4979 = 3.342 eV. The least direct gap is 3.407 eV, at Γ.

A semilocal functional tends to make gaps too narrow, so the levels were calculated again in the hybrid HSE06. A gap needs fewer k-points than a spectrum does. It was run at 500 eV on a 2×2×1 mesh, with the band edges' own points added at no weight where the mesh lacks them. r²SCAN was run first with the same settings and no rVV10, to give the starting orbitals and a gap to compare with.

```
 k-point     3 :       0.0000    0.5000    0.0000
  band No.  band energies     occupation
    191       3.2532      2.00000
    192       3.5160      2.00000
    193       7.2794      0.00000
    194       7.3596      0.00000
 k-point     1 :       0.0000    0.0000    0.0000
  band No.  band energies     occupation
    191       3.2196      2.00000
    192       3.4521      2.00000
    193       6.9157      0.00000
    194       7.4276      0.00000
```

Its gap is 6.9157 − 3.5160 = 3.400 eV, and its least direct gap among these few points 3.464 eV. The hybrid then took these settings and cycles.

```
ENCUT = 500
NBANDS = 255
GGA = PE
LHFCALC = True
HFSCREEN = 0.20787
PRECFOCK = Fast
```

```
       N       E                     dE             d eps       ncg     rms          rms(c)
DAV:   1    -0.465600425314E+03   -0.46560E+03   -0.60699E+00  2880   0.871E+00    0.136E+01
DAV:   2    -0.465682714693E+03   -0.82289E-01   -0.66519E-01  3885   0.300E+00    0.196E+01
DAV:   3    -0.465677664241E+03    0.50505E-02   -0.32339E-02  3690   0.657E-01    0.158E+01
DAV:   4    -0.465674810179E+03    0.28541E-02   -0.63568E-03  2670   0.214E-01    0.120E+01
DAV:   5    -0.465673343078E+03    0.14671E-02   -0.13358E-03  1980   0.129E-01    0.900E+00
DAV:   6    -0.465672520456E+03    0.82262E-03   -0.92526E-04  1770   0.143E-01    0.674E+00
DAV:   7    -0.465672087085E+03    0.43337E-03   -0.84271E-04  1710   0.134E-01
   1 F= -.46567209E+03 E0= -.46567209E+03  d E =-.160918E-41
```

These are its levels at every point that was run.

```
 k-point     1 :       0.0000    0.0000    0.0000
  band No.  band energies     occupation
    191       2.7623      2.00000
    192       3.0019      2.00000
    193       7.0305      0.00000
    194       7.7352      0.00000
 k-point     2 :       0.5000    0.0000    0.0000
  band No.  band energies     occupation
    191       2.6838      2.00000
    192       2.7201      2.00000
    193       7.8486      0.00000
    194       7.9590      0.00000
 k-point     3 :       0.0000    0.5000    0.0000
  band No.  band energies     occupation
    191       2.7991      2.00000
    192       3.0733      2.00000
    193       7.4800      0.00000
    194       7.5685      0.00000
 k-point     4 :       0.5000    0.5000    0.0000
  band No.  band energies     occupation
    191       2.6280      2.00000
    192       2.6685      2.00000
    193       7.8453      0.00000
    194       7.9626      0.00000
```

The valence top lies at (0, 0.5, 0) and the conduction bottom at Γ, so the gap is 7.0305 − 3.0733 = 3.957 eV. Among these points the least direct gap is 4.029 eV, at Γ. At the same settings the hybrid thus changes the gap by +0.557 eV. Those settings, with no rVV10, a lower cutoff and fewer points, take the gap from r²SCAN+rVV10's 3.342 to 3.400 eV, which no error bar here covers. Against the gap of the spectrum's own bands, HSE06's lies 3.9572 − 3.3417 = 0.6155 eV higher. Moving all their empty levels up by that puts their least direct gap at 3.407 + 0.615 = 4.02 eV.

For an error bar both were run again on a 2×1×1 mesh. First r²SCAN, then HSE06:

```
 k-point     3 :       0.0000    0.5000    0.0000
  band No.  band energies     occupation
    191       3.2570      2.00000
    192       3.5204      2.00000
    193       7.2803      0.00000
    194       7.3602      0.00000
 k-point     1 :       0.0000    0.0000    0.0000
  band No.  band energies     occupation
    191       3.2241      2.00000
    192       3.4566      2.00000
    193       6.9168      0.00000
    194       7.4282      0.00000
```

```
 k-point     3 :       0.0000    0.5000    0.0000
  band No.  band energies     occupation
    191       2.8050      2.00000
    192       3.0793      2.00000
    193       7.4810      0.00000
    194       7.5696      0.00000
 k-point     1 :       0.0000    0.0000    0.0000
  band No.  band energies     occupation
    191       2.7613      2.00000
    192       3.0046      2.00000
    193       7.0338      0.00000
    194       7.7380      0.00000
```

Here the gaps are 6.9168 − 3.5204 = 3.396 eV and 7.0338 − 3.0793 = 3.955 eV, so the hybrid's change is +0.558 eV. HSE06's gaps on the two meshes differ by |3.9572 − 3.9545| = 0.0027 eV.

Spin–orbit coupling was left out, since no p, d or f shell of arsenic or a heavier element makes up 5% of either band edge.

#### Which transitions are allowed

A transition's oscillator strength along an axis is f = ΔE |r|² / (ħ²/2m), with r the dipole between its two states, read from VASP's file WAVEDER. It is added up over degenerate levels, for one spin. ħ²/2m is 3.810 eV Å². Here and below, physical constants are CODATA's. V1 is the highest filled band and C1 the lowest empty one. Here a transition counts as allowed if f reaches 0.05 along some axis, as forbidden if it stays under 0.001, and as weak in between. These are the lowest at the points of the further run, among those from at most the 11 highest filled bands to at most the 7 lowest empty ones, with r²SCAN+rVV10's own energies.

At Γ:

| ΔE (eV) | From | To | r² along x, y, z (Å²) | f along x | f along y | f along z | Kind |
| --- | --- | --- | --- | --- | --- | --- | --- |
| 3.407 | V1 (S p 88%) | C1 (O s 25%, Al s 24%, Ca s 18% and S s 13%) | 0.1826, 0.0201, 0.0001 | 0.1633 | 0.0180 | 0.0001 | allowed |
| 3.637 | V2 (S p 84%) | C1 (O s 25%, Al s 24%, Ca s 18% and S s 13%) | 0.0666, 0.1388, 0.0147 | 0.0636 | 0.1325 | 0.0141 | allowed |
| 3.754 | V3 (S p 84%) | C1 (O s 25%, Al s 24%, Ca s 18% and S s 13%) | 0.0072, 0.2196, 0.0024 | 0.0070 | 0.2164 | 0.0024 | allowed |
| 3.781 | V4 (S p 84%) | C1 (O s 25%, Al s 24%, Ca s 18% and S s 13%) | 0.0192, 0.0093, 0.0127 | 0.0191 | 0.0093 | 0.0126 | weak |
| 3.874 | V5 (S p 84% and Ca d 11%) | C1 (O s 25%, Al s 24%, Ca s 18% and S s 13%) | 0.0794, 0.0025, 0.0009 | 0.0808 | 0.0026 | 0.0009 | allowed |
| 3.917 | V6 (S p 84%) | C1 (O s 25%, Al s 24%, Ca s 18% and S s 13%) | 0.2831, 0.0487, 0.0071 | 0.2911 | 0.0501 | 0.0073 | allowed |
| 3.946 | V1 (S p 88%) | C2 (Ca d 77%) | 0.0092, 0.0326, 0.0000 | 0.0095 | 0.0337 | 0.0000 | weak |
| 3.959 | V1 (S p 88%) | C3 (Ca d 79%) | 0.0570, 0.0357, 0.0001 | 0.0592 | 0.0371 | 0.0001 | allowed |
| 3.992 | V7 (S p 83% and Ca d 10%) | C1 (O s 25%, Al s 24%, Ca s 18% and S s 13%) | 0.2272, 0.0515, 0.0078 | 0.2380 | 0.0539 | 0.0081 | allowed |
| 4.037 | V1 (S p 88%) | C4 (Ca d 85%) | 0.0143, 0.0044, 0.0011 | 0.0151 | 0.0046 | 0.0012 | weak |
| 4.041 | V8 (S p 82% and Ca d 11%) | C1 (O s 25%, Al s 24%, Ca s 18% and S s 13%) | 0.0229, 0.0015, 0.0001 | 0.0243 | 0.0016 | 0.0001 | weak |
| 4.093 | V1 (S p 88%) | C5 (Ca d 68%) | 0.0079, 0.0013, 0.0038 | 0.0084 | 0.0014 | 0.0041 | weak |

At (0, 0.5, 0):

| ΔE (eV) | From | To | r² along x, y, z (Å²) | f along x | f along y | f along z | Kind |
| --- | --- | --- | --- | --- | --- | --- | --- |
| 3.715 | V1 (S p 89%) | C1 (Ca d 34%, Al s 16% and O s 15%) | 0.1425, 0.0032, 0.0011 | 0.1390 | 0.0031 | 0.0011 | allowed |
| 3.810 | V1 (S p 89%) | C2 (Ca d 42%, Al s 15% and O s 14%) | 0.0719, 0.0001, 0.0011 | 0.0719 | 0.0001 | 0.0011 | allowed |
| 3.813 | V1 (S p 89%) | C3 (Ca d 86%) | 0.0067, 0.0011, 0.0032 | 0.0067 | 0.0011 | 0.0032 | weak |
| 3.925 | V1 (S p 89%) | C4 (Ca d 73%) | 0.0004, 0.0043, 0.0012 | 0.0004 | 0.0044 | 0.0012 | weak |
| 3.977 | V2 (S p 84%) | C1 (Ca d 34%, Al s 16% and O s 15%) | 0.0433, 0.0022, 0.0095 | 0.0452 | 0.0023 | 0.0099 | weak |
| 4.072 | V2 (S p 84%) | C2 (Ca d 42%, Al s 15% and O s 14%) | 0.0449, 0.0012, 0.0010 | 0.0480 | 0.0013 | 0.0010 | weak |
| 4.075 | V2 (S p 84%) | C3 (Ca d 86%) | 0.0115, 0.0003, 0.0023 | 0.0123 | 0.0003 | 0.0024 | weak |
| 4.121 | V1 (S p 89%) | C5 (Ca d 70%) | 0.0041, 0.0039, 0.0000 | 0.0044 | 0.0042 | 0.0000 | weak |
| 4.130 | V1 (S p 89%) | C6 (Ca d 67%) | 0.0579, 0.0015, 0.0044 | 0.0628 | 0.0016 | 0.0048 | allowed |
| 4.186 | V2 (S p 84%) | C4 (Ca d 73%) | 0.0000, 0.0026, 0.0003 | 0.0000 | 0.0029 | 0.0003 | weak |
| 4.212 | V3 (S p 82% and Ca d 12%) | C1 (Ca d 34%, Al s 16% and O s 15%) | 0.0205, 0.0000, 0.0006 | 0.0226 | 0.0000 | 0.0006 | weak |
| 4.223 | V1 (S p 89%) | C7 (Ca d 63%) | 0.0036, 0.0025, 0.0020 | 0.0040 | 0.0027 | 0.0022 | weak |

The lowest transition, at Γ, goes from S p 88% to O s 25%, Al s 24%, Ca s 18% and S s 13%. It is allowed, with f = 0.163 along x.

#### The spectrum

These are rows of VASP's imaginary part, every 0.1 eV and then every 0.5, on the 4×2×2 mesh, from just under the gap, before any shift.

```
  frequency dependent IMAGINARY DIELECTRIC FUNCTION (independent particle, no local field effects) density-density
     E(ev)      X         Y         Z        XY        YZ        ZX
    3.200000    0.000000    0.000000    0.000000    0.000000    0.000000    0.000000
    3.300000    0.000000    0.000000    0.000000    0.000000    0.000000    0.000000
    3.400000    0.000000    0.000000    0.000000    0.000000    0.000000    0.000000
    3.500000    0.016117    0.001943    0.000304   -0.003014   -0.000078    0.000862
    3.600000    0.057945    0.006992    0.001165   -0.009953   -0.000256    0.003303
    3.700000    0.101103    0.017260    0.003158   -0.016799    0.001358    0.005753
    3.800000    0.112479    0.050374    0.009014   -0.030743    0.009582    0.003328
    3.900000    0.163237    0.124769    0.020133   -0.034522    0.016410   -0.000045
    4.000000    0.211734    0.223122    0.033247   -0.031345    0.020446    0.002956
    4.100000    0.242107    0.289651    0.048161   -0.004487    0.016730    0.007428
    4.200000    0.391652    0.384662    0.077708    0.017755    0.010619    0.017298
    4.300000    0.477145    0.496979    0.104095    0.047733   -0.008026    0.024348
    4.400000    0.732464    0.925436    0.124719    0.137973   -0.027089    0.006407
    4.500000    0.764357    1.032725    0.167811    0.023081   -0.031589    0.006048
    4.600000    1.051998    1.024292    0.237030   -0.097608   -0.054322    0.011627
    4.700000    1.192680    0.980752    0.277054   -0.133571   -0.041365    0.031529
    4.800000    1.183923    0.772725    0.313250   -0.049303   -0.018372    0.037940
    4.900000    1.233803    0.773565    0.392757   -0.027263    0.011736    0.023384
    5.000000    1.256334    0.892856    0.424775   -0.023625    0.030293   -0.017295
    5.100000    1.452713    0.973107    0.579105   -0.038378    0.007148   -0.005496
    5.200000    1.531287    1.082509    0.702304    0.005026   -0.008224   -0.001221
    5.300000    1.587498    1.336368    0.772064    0.071476    0.003696    0.010008
    5.400000    1.671795    1.606635    0.954412    0.064709   -0.009641   -0.009784
    5.500000    1.759729    1.631766    1.283401   -0.039541   -0.043642   -0.041285
    5.600000    1.888636    2.488435    1.598898   -0.249924   -0.072039   -0.066302
    5.700000    1.928069    2.801758    1.883603   -0.240254   -0.054435    0.039176
    5.800000    2.030358    2.536887    2.300260   -0.050670   -0.030379   -0.068405
    5.900000    2.372777    2.726085    2.843850   -0.161787    0.144024    0.016294
    6.000000    2.728873    2.780237    4.159506    0.032647    0.315893    0.055471
    6.100000    2.452265    3.053809    4.030419   -0.232864    0.134168    0.000617
    6.200000    2.652562    2.920741    5.303509   -0.094871    0.035205   -0.056401
    6.300000    2.862357    3.207358    4.089957   -0.286798    0.149677    0.073416
    6.400000    2.868525    3.457968    4.643455   -0.329521    0.046059    0.151356
    6.500000    2.802539    3.459217    5.392355   -0.008187    0.063352    0.218877
    6.600000    3.171374    4.097759    4.836659    0.040355   -0.096755   -0.185514
    6.700000    3.698539    4.138236    5.813654    0.075970   -0.180433   -0.106567
    6.800000    3.707918    3.959661    6.065042   -0.176254   -0.142305   -0.090695
    6.900000    3.672996    4.220041    5.742682   -0.156460    0.213339   -0.102175
    7.000000    4.147582    4.430564    5.857579   -0.129435   -0.115962   -0.063790
    7.100000    4.540651    4.260610    5.785329    0.191028    0.196545    0.086173
    7.200000    4.540332    4.350729    5.729798    0.054693    0.141836    0.134909
    7.300000    4.595055    4.412650    5.735609    0.054808    0.096329    0.113734
    7.400000    4.753117    4.754056    5.466174    0.046383   -0.151590    0.155044
    7.500000    4.616864    4.719214    5.293603    0.180312    0.110600    0.056501
    7.600000    5.125472    4.629800    5.201680    0.193491   -0.044004    0.108874
    7.700000    4.851414    4.444329    4.968706    0.089860   -0.237202   -0.025009
    7.800000    4.721451    4.667898    4.988033    0.201832   -0.142401   -0.047455
    7.900000    4.519790    4.047624    4.970417    0.156558   -0.155000   -0.098827
    8.000000    4.473567    4.056024    4.488739    0.310972   -0.128571   -0.016079
    8.100000    4.334738    4.030915    5.302948    0.145314   -0.101658   -0.056645
    8.200000    4.420502    3.818721    5.041381    0.225377   -0.008474    0.250570
    8.300000    4.672284    3.878051    4.839403    0.271477   -0.034470    0.240088
    8.400000    4.238228    4.099619    4.598740    0.059626   -0.156826    0.016571
    8.500000    4.329311    4.253318    4.542530    0.291748    0.072090   -0.145561
    8.600000    3.990083    3.633464    5.001445    0.114616   -0.078609   -0.105101
    8.700000    3.951812    3.904856    4.288099    0.229345   -0.139370    0.118753
    8.800000    4.302945    3.590728    3.946076    0.340812   -0.191622    0.171235
    8.900000    3.906509    3.336219    4.176214    0.223920   -0.095140    0.109848
    9.000000    4.266167    3.544428    4.053080    0.175687   -0.035412    0.163668
    9.100000    3.648228    3.041828    3.818821    0.223350   -0.329529    0.097362
    9.200000    3.407039    3.113134    3.795664    0.062846   -0.148546    0.086898
    9.300000    3.428177    2.890923    3.713157    0.127371   -0.184988   -0.029627
    9.400000    3.518485    3.052222    3.349952    0.170679   -0.088728    0.017448
    9.500000    3.475104    3.104375    3.296809    0.112576   -0.232835   -0.016611
    9.600000    3.426930    3.040051    3.195974    0.240328   -0.245609   -0.127507
    9.700000    3.391415    2.937246    3.099297   -0.077405   -0.264365   -0.052583
    9.800000    3.231813    2.884976    2.981558    0.052791   -0.095577   -0.059952
    9.900000    3.038077    2.833742    2.846511    0.013723   -0.048783    0.031005
   10.000000    2.953768    2.652194    2.782610    0.085401   -0.063325   -0.038194
   10.100000    2.960276    2.655036    2.831343    0.102899   -0.107291   -0.146741
   10.200000    2.853425    2.616959    2.727382    0.026238   -0.026858   -0.069606
   10.300000    2.803861    2.535302    2.696233    0.013468    0.094968    0.030725
   10.400000    2.562155    2.602808    2.698695    0.010471    0.034208    0.116728
   10.500000    2.613228    2.511714    2.466206    0.064278    0.041290    0.050964
   10.600000    2.482749    2.435304    2.422320   -0.081313   -0.001513    0.073038
   10.700000    2.630383    2.444133    2.379597    0.021861   -0.003635    0.091251
   10.800000    2.499517    2.507136    2.382136    0.040324    0.021516   -0.028847
   10.900000    2.362802    2.431387    2.282842    0.009360    0.008648   -0.004078
   11.000000    2.439655    2.246900    2.247907    0.022807    0.033151   -0.028990
   11.100000    2.412058    2.476889    2.353127    0.057354    0.127318   -0.026348
   11.200000    2.349656    2.397593    2.219097    0.049146    0.073019   -0.006604
   11.300000    2.429690    2.340576    2.256250    0.025471    0.044077   -0.023126
   11.400000    2.391350    2.464894    2.164854   -0.021546    0.010604   -0.063099
   11.500000    2.321034    2.314261    2.355047    0.073737    0.171791    0.046200
   11.600000    2.301064    2.370873    2.264065   -0.008955   -0.027519   -0.100139
   11.700000    2.357358    2.311971    2.422456   -0.094918   -0.025554    0.032569
   11.800000    2.576366    2.655833    2.377249   -0.060943   -0.006817    0.030940
   11.900000    2.326761    2.455436    2.269415    0.027302    0.018202    0.069287
   12.000000    2.422828    2.459617    2.396371    0.011265    0.037674    0.063503
   12.100000    2.407147    2.468031    2.185564    0.015879    0.110926    0.041975
   12.200000    2.330585    2.516515    2.215511    0.037669    0.099137    0.026801
   12.300000    2.334597    2.458949    2.200853    0.105567    0.051877    0.004485
   12.400000    2.330605    2.423155    2.104461    0.054612    0.068561   -0.033299
   12.500000    2.485975    2.513940    2.078009    0.067548    0.042510    0.044691
   12.600000    2.371758    2.506211    2.209887    0.022625    0.057039   -0.072646
   12.700000    2.301464    2.370715    2.149426    0.056642   -0.007315    0.002494
   12.800000    2.262614    2.253538    2.169882   -0.002928   -0.002058    0.079157
   12.900000    2.344260    2.276738    1.916029   -0.067567    0.029088    0.002384
   13.000000    2.253215    2.278386    1.808903    0.001239    0.019465    0.013632
   13.100000    2.225318    2.282759    1.881547   -0.043286    0.026549   -0.002996
   13.200000    2.306659    2.317560    1.880232   -0.084251   -0.077392    0.009966
   13.300000    2.215563    2.177801    1.708286   -0.045227    0.031245    0.010274
   13.400000    2.156200    2.187165    1.800919   -0.038476    0.013356    0.002879
   13.500000    2.190013    2.282094    1.750336   -0.041548    0.004270   -0.012978
   14.000000    1.874987    2.189147    1.544997   -0.033533   -0.003763    0.001296
   14.500000    1.845716    1.952289    1.467452   -0.078835    0.014231   -0.021384
   15.000000    1.797001    1.794058    1.386186   -0.130478   -0.012568   -0.035350
   15.500000    1.355715    1.488727    1.152219   -0.031228   -0.001129   -0.039845
   16.000000    1.215232    1.255313    1.031060    0.024811   -0.030222   -0.025760
   16.500000    1.164883    1.124451    0.981792   -0.022912   -0.008470    0.023199
   17.000000    1.010418    1.053934    0.966790   -0.023815   -0.005071    0.020296
   17.500000    0.949776    0.920341    0.759395   -0.030910    0.018204   -0.007909
   18.000000    0.787865    0.839410    0.643383    0.009572    0.010590   -0.002194
   18.500000    0.660245    0.730869    0.633271   -0.000673    0.005666    0.005841
   19.000000    0.573144    0.587775    0.511888    0.007398   -0.006397   -0.006307
   19.500000    0.539300    0.558927    0.430245    0.020524   -0.004116    0.005349
   20.000000    0.490628    0.496217    0.390505   -0.004971    0.004123    0.011004
```

Every transition under 30 eV was moved up by the 0.615 eV that brings the gap to HSE06's, with its dipole kept, and ε₁ was found again. That takes the mean static permittivity from 3.48 to 3.31, with principal values from 3.27 to 3.37.

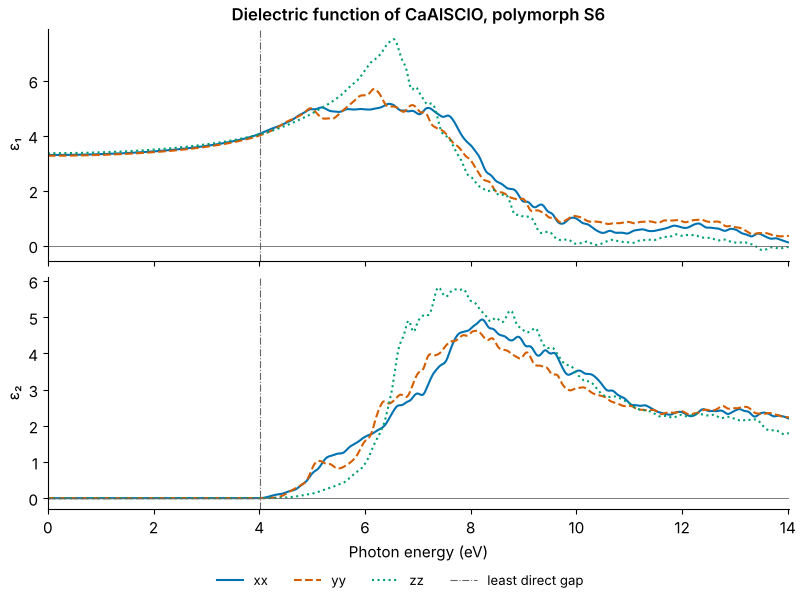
The real (top) and imaginary (bottom) diagonal parts of the dielectric tensor from independent transitions in r²SCAN+rVV10, moved up by 0.62 eV to HSE06's gap, smoothed by 0.05 eV.

The table gives the tensor that results, in the axes above, each value as a mean over 0.02 eV. The complex index is n + ik = √ε, the absorption coefficient is α = 4πk/λ, and the reflectance face on is |(√ε − 1)/(√ε + 1)|². In the table n, k and α are those of the mean of the tensor's diagonal, and R is the mean over its three principal polarisations.

| Energy (eV) | ε₁ xx | ε₁ yy | ε₁ zz | ε₁ xy | ε₁ xz | ε₁ yz | ε₂ xx | ε₂ yy | ε₂ zz | ε₂ xy | ε₂ xz | ε₂ yz | n | k | α (1/µm) | R (%) |
| --- | --- | --- | --- | --- | --- | --- | --- | --- | --- | --- | --- | --- | --- | --- | --- | --- |
| 0.0 | 3.30 | 3.27 | 3.37 | 0.01 | 0.00 | -0.01 | 0.00 | 0.00 | 0.00 | 0.00 | 0.00 | 0.00 | 1.820 | 0.000 | 0.00 | 8.5 |
| 0.5 | 3.31 | 3.28 | 3.37 | 0.01 | 0.00 | -0.01 | 0.00 | 0.00 | 0.00 | 0.00 | 0.00 | 0.00 | 1.822 | 0.000 | 0.00 | 8.5 |
| 1.0 | 3.33 | 3.30 | 3.40 | 0.01 | 0.00 | -0.01 | 0.00 | 0.00 | 0.00 | 0.00 | 0.00 | 0.00 | 1.829 | 0.000 | 0.00 | 8.6 |
| 1.5 | 3.37 | 3.34 | 3.44 | 0.01 | 0.00 | -0.01 | 0.00 | 0.00 | 0.00 | 0.00 | 0.00 | 0.00 | 1.840 | 0.000 | 0.00 | 8.7 |
| 2.0 | 3.43 | 3.40 | 3.50 | 0.01 | 0.00 | -0.01 | 0.00 | 0.00 | 0.00 | 0.00 | 0.00 | 0.00 | 1.856 | 0.000 | 0.00 | 9.0 |
| 2.5 | 3.52 | 3.48 | 3.58 | 0.01 | 0.00 | -0.01 | 0.00 | 0.00 | 0.00 | 0.00 | 0.00 | 0.00 | 1.878 | 0.000 | 0.00 | 9.3 |
| 3.0 | 3.63 | 3.60 | 3.69 | 0.01 | 0.00 | -0.01 | 0.00 | 0.00 | 0.00 | 0.00 | 0.00 | 0.00 | 1.908 | 0.000 | 0.00 | 9.7 |
| 3.1 | 3.66 | 3.63 | 3.72 | 0.01 | 0.00 | -0.01 | 0.00 | 0.00 | 0.00 | 0.00 | 0.00 | 0.00 | 1.915 | 0.000 | 0.00 | 9.9 |
| 3.2 | 3.69 | 3.66 | 3.74 | 0.01 | 0.00 | -0.01 | 0.00 | 0.00 | 0.00 | 0.00 | 0.00 | 0.00 | 1.923 | 0.000 | 0.00 | 10.0 |
| 3.3 | 3.72 | 3.69 | 3.77 | 0.01 | 0.00 | -0.01 | 0.00 | 0.00 | 0.00 | 0.00 | 0.00 | 0.00 | 1.931 | 0.000 | 0.00 | 10.1 |
| 3.4 | 3.76 | 3.72 | 3.80 | 0.01 | 0.00 | -0.01 | 0.00 | 0.00 | 0.00 | 0.00 | 0.00 | 0.00 | 1.940 | 0.000 | 0.00 | 10.2 |
| 3.5 | 3.80 | 3.76 | 3.84 | 0.01 | 0.00 | -0.01 | 0.00 | 0.00 | 0.00 | 0.00 | 0.00 | 0.00 | 1.949 | 0.000 | 0.00 | 10.4 |
| 3.6 | 3.84 | 3.80 | 3.87 | 0.00 | 0.00 | -0.01 | 0.00 | 0.00 | 0.00 | 0.00 | 0.00 | 0.00 | 1.959 | 0.000 | 0.00 | 10.5 |
| 3.7 | 3.89 | 3.84 | 3.91 | 0.00 | 0.01 | 0.00 | 0.00 | 0.00 | 0.00 | 0.00 | 0.00 | 0.00 | 1.970 | 0.000 | 0.00 | 10.7 |
| 3.8 | 3.94 | 3.89 | 3.95 | 0.00 | 0.01 | 0.00 | 0.00 | 0.00 | 0.00 | 0.00 | 0.00 | 0.00 | 1.982 | 0.000 | 0.00 | 10.8 |
| 3.9 | 3.99 | 3.95 | 4.00 | 0.00 | 0.01 | 0.00 | 0.00 | 0.00 | 0.00 | 0.00 | 0.00 | 0.00 | 1.995 | 0.000 | 0.00 | 11.0 |
| 4.0 | 4.06 | 4.01 | 4.05 | 0.00 | 0.01 | 0.00 | 0.00 | 0.00 | 0.00 | 0.00 | 0.00 | 0.00 | 2.010 | 0.000 | 0.00 | 11.3 |
| 4.1 | 4.15 | 4.08 | 4.10 | -0.01 | 0.01 | 0.00 | 0.01 | 0.00 | 0.00 | 0.00 | 0.00 | 0.00 | 2.027 | 0.001 | 0.04 | 11.5 |
| 4.2 | 4.23 | 4.16 | 4.16 | -0.01 | 0.01 | 0.00 | 0.05 | 0.01 | 0.00 | -0.01 | 0.00 | 0.00 | 2.045 | 0.005 | 0.20 | 11.8 |
| 4.3 | 4.30 | 4.25 | 4.22 | -0.01 | 0.01 | 0.00 | 0.09 | 0.01 | 0.00 | -0.02 | 0.01 | 0.00 | 2.064 | 0.009 | 0.39 | 12.1 |
| 4.4 | 4.37 | 4.37 | 4.29 | 0.00 | 0.00 | 0.00 | 0.11 | 0.04 | 0.01 | -0.03 | 0.00 | 0.01 | 2.084 | 0.013 | 0.58 | 12.4 |
| 4.5 | 4.48 | 4.49 | 4.37 | 0.01 | 0.01 | 0.00 | 0.15 | 0.11 | 0.02 | -0.04 | 0.00 | 0.02 | 2.109 | 0.022 | 1.02 | 12.7 |
| 4.6 | 4.55 | 4.58 | 4.44 | 0.03 | 0.01 | -0.01 | 0.21 | 0.21 | 0.03 | -0.03 | 0.00 | 0.02 | 2.127 | 0.036 | 1.66 | 13.0 |
| 4.7 | 4.68 | 4.66 | 4.53 | 0.05 | 0.01 | -0.02 | 0.23 | 0.28 | 0.05 | -0.01 | 0.01 | 0.02 | 2.151 | 0.043 | 2.05 | 13.4 |
| 4.8 | 4.79 | 4.76 | 4.62 | 0.05 | 0.01 | -0.03 | 0.38 | 0.37 | 0.07 | 0.02 | 0.02 | 0.01 | 2.174 | 0.064 | 3.09 | 13.7 |
| 4.9 | 4.92 | 4.93 | 4.71 | 0.05 | 0.00 | -0.04 | 0.45 | 0.46 | 0.10 | 0.04 | 0.02 | -0.01 | 2.204 | 0.076 | 3.77 | 14.2 |
| 5.0 | 4.98 | 5.06 | 4.81 | -0.02 | -0.01 | -0.04 | 0.70 | 0.84 | 0.12 | 0.13 | 0.01 | -0.02 | 2.229 | 0.124 | 6.27 | 14.7 |
| 5.1 | 4.96 | 4.78 | 4.93 | -0.15 | 0.01 | -0.03 | 0.76 | 1.03 | 0.16 | 0.05 | 0.00 | -0.02 | 2.216 | 0.147 | 7.61 | 14.6 |
| 5.2 | 5.06 | 4.61 | 5.04 | -0.11 | 0.01 | -0.02 | 1.00 | 1.04 | 0.23 | -0.09 | 0.01 | -0.05 | 2.221 | 0.170 | 8.96 | 14.7 |
| 5.3 | 4.94 | 4.68 | 5.14 | -0.02 | 0.02 | 0.00 | 1.17 | 0.96 | 0.28 | -0.15 | 0.02 | -0.03 | 2.225 | 0.180 | 9.69 | 14.8 |
| 5.4 | 4.89 | 4.55 | 5.27 | 0.04 | -0.01 | 0.06 | 1.18 | 0.86 | 0.32 | -0.04 | 0.03 | -0.04 | 2.221 | 0.177 | 9.69 | 14.7 |
| 5.5 | 4.85 | 4.78 | 5.41 | 0.04 | -0.05 | 0.04 | 1.25 | 0.79 | 0.40 | -0.03 | 0.03 | 0.00 | 2.246 | 0.180 | 10.06 | 15.1 |
| 5.6 | 4.93 | 4.99 | 5.57 | 0.03 | -0.03 | 0.02 | 1.24 | 0.86 | 0.41 | -0.02 | -0.01 | 0.03 | 2.280 | 0.183 | 10.39 | 15.6 |
| 5.7 | 4.98 | 5.11 | 5.77 | 0.03 | -0.01 | 0.00 | 1.43 | 0.96 | 0.56 | -0.03 | 0.00 | 0.01 | 2.309 | 0.213 | 12.30 | 16.1 |
| 5.8 | 4.96 | 5.25 | 5.94 | 0.05 | -0.01 | -0.01 | 1.49 | 1.06 | 0.67 | 0.01 | -0.01 | 0.00 | 2.332 | 0.230 | 13.53 | 16.4 |
| 5.9 | 4.99 | 5.47 | 6.10 | 0.02 | -0.01 | -0.01 | 1.56 | 1.30 | 0.75 | 0.06 | 0.01 | 0.01 | 2.363 | 0.254 | 15.22 | 17.0 |
| 6.0 | 4.94 | 5.46 | 6.37 | -0.08 | -0.04 | -0.04 | 1.67 | 1.59 | 0.92 | 0.07 | 0.00 | 0.00 | 2.383 | 0.292 | 17.78 | 17.4 |
| 6.1 | 4.92 | 5.51 | 6.66 | -0.13 | -0.04 | 0.00 | 1.77 | 1.63 | 1.22 | -0.03 | -0.03 | -0.04 | 2.408 | 0.320 | 19.76 | 17.8 |
| 6.2 | 5.00 | 5.75 | 6.75 | -0.11 | 0.03 | 0.05 | 1.86 | 2.27 | 1.60 | -0.21 | -0.08 | -0.07 | 2.447 | 0.390 | 24.52 | 18.7 |
| 6.3 | 5.03 | 5.57 | 6.98 | 0.03 | 0.00 | 0.10 | 1.90 | 2.65 | 1.86 | -0.21 | 0.04 | -0.07 | 2.459 | 0.434 | 27.74 | 19.1 |
| 6.4 | 5.14 | 4.99 | 7.34 | -0.02 | 0.00 | 0.18 | 2.03 | 2.73 | 2.17 | -0.01 | -0.06 | -0.06 | 2.459 | 0.469 | 30.44 | 19.3 |
| 6.5 | 5.15 | 5.13 | 7.39 | 0.03 | 0.05 | 0.25 | 2.34 | 2.63 | 2.84 | -0.11 | 0.02 | 0.13 | 2.482 | 0.524 | 34.53 | 19.8 |
| 6.6 | 5.04 | 5.07 | 7.46 | 0.09 | -0.01 | 0.06 | 2.61 | 2.76 | 4.15 | -0.04 | 0.09 | 0.40 | 2.502 | 0.634 | 42.42 | 20.7 |
| 6.7 | 4.84 | 4.90 | 6.54 | -0.10 | 0.01 | -0.22 | 2.47 | 2.90 | 4.86 | -0.13 | 0.05 | 0.13 | 2.433 | 0.701 | 47.59 | 20.5 |
| 6.8 | 4.84 | 5.10 | 6.62 | 0.04 | -0.06 | 0.10 | 2.69 | 2.73 | 5.22 | -0.12 | 0.03 | -0.16 | 2.458 | 0.722 | 49.74 | 20.9 |
| 6.9 | 4.99 | 5.20 | 5.51 | 0.07 | 0.11 | 0.07 | 2.77 | 3.14 | 4.25 | -0.25 | -0.04 | 0.21 | 2.395 | 0.707 | 49.45 | 20.3 |
| 7.0 | 4.82 | 5.06 | 5.62 | 0.12 | 0.07 | -0.15 | 2.94 | 3.58 | 5.36 | -0.27 | -0.06 | 0.20 | 2.416 | 0.820 | 58.17 | 21.6 |
| 7.1 | 4.89 | 4.86 | 5.52 | 0.32 | 0.03 | -0.30 | 2.73 | 3.35 | 5.08 | -0.06 | 0.05 | 0.08 | 2.386 | 0.779 | 56.09 | 20.9 |
| 7.2 | 5.00 | 4.65 | 5.03 | 0.23 | -0.08 | -0.13 | 3.18 | 4.11 | 4.98 | -0.01 | -0.13 | -0.11 | 2.374 | 0.862 | 62.88 | 21.7 |
| 7.3 | 4.92 | 4.40 | 5.21 | 0.19 | 0.01 | -0.15 | 3.52 | 3.96 | 5.40 | 0.06 | -0.01 | -0.12 | 2.379 | 0.902 | 66.74 | 22.1 |
| 7.4 | 4.78 | 4.21 | 4.38 | 0.08 | 0.06 | 0.03 | 3.65 | 3.95 | 5.99 | -0.17 | -0.09 | -0.14 | 2.325 | 0.974 | 73.03 | 22.5 |
| 7.5 | 4.61 | 4.18 | 4.03 | 0.19 | 0.01 | 0.00 | 3.65 | 4.14 | 5.62 | -0.17 | -0.01 | 0.09 | 2.286 | 0.977 | 74.30 | 22.3 |
| 7.6 | 4.75 | 3.97 | 4.00 | 0.28 | 0.17 | -0.03 | 4.10 | 4.29 | 5.79 | -0.14 | -0.07 | -0.10 | 2.301 | 1.027 | 79.10 | 23.1 |
| 7.7 | 4.50 | 3.68 | 3.58 | 0.30 | 0.12 | 0.04 | 4.43 | 4.26 | 5.76 | 0.15 | 0.14 | 0.23 | 2.251 | 1.071 | 83.55 | 23.2 |
| 7.8 | 4.05 | 3.49 | 3.29 | 0.12 | 0.06 | -0.29 | 4.57 | 4.43 | 5.70 | 0.06 | 0.21 | 0.25 | 2.202 | 1.113 | 88.01 | 23.4 |
| 7.9 | 3.87 | 3.18 | 2.72 | 0.26 | 0.06 | -0.15 | 4.64 | 4.54 | 5.82 | -0.01 | 0.08 | -0.04 | 2.148 | 1.164 | 93.23 | 23.9 |
| 8.0 | 3.70 | 3.22 | 2.55 | 0.18 | -0.07 | -0.24 | 4.67 | 4.67 | 5.36 | 0.09 | 0.15 | -0.01 | 2.119 | 1.156 | 93.76 | 23.6 |
| 8.1 | 3.34 | 2.91 | 2.26 | 0.22 | -0.01 | -0.23 | 4.72 | 4.58 | 5.39 | 0.11 | -0.10 | 0.10 | 2.061 | 1.188 | 97.55 | 23.7 |
| 8.2 | 3.12 | 2.49 | 2.10 | 0.18 | 0.00 | -0.13 | 4.96 | 4.49 | 5.18 | 0.20 | 0.04 | -0.14 | 2.010 | 1.213 | 100.78 | 23.7 |
| 8.3 | 2.61 | 2.35 | 1.93 | 0.05 | -0.06 | -0.18 | 4.75 | 4.32 | 5.01 | 0.19 | 0.00 | -0.26 | 1.939 | 1.210 | 101.78 | 23.2 |
| 8.4 | 2.61 | 2.27 | 2.18 | 0.15 | -0.06 | 0.04 | 4.71 | 4.59 | 4.76 | 0.25 | -0.04 | -0.19 | 1.949 | 1.202 | 102.32 | 23.1 |
| 8.5 | 2.31 | 1.83 | 1.82 | 0.08 | 0.00 | -0.20 | 4.56 | 4.23 | 5.06 | 0.20 | -0.10 | -0.03 | 1.873 | 1.232 | 106.13 | 23.3 |
| 8.6 | 2.24 | 1.94 | 1.73 | 0.19 | 0.12 | 0.05 | 4.53 | 4.09 | 4.88 | 0.20 | -0.08 | -0.16 | 1.854 | 1.213 | 105.71 | 22.9 |
| 8.7 | 2.02 | 1.81 | 1.88 | 0.01 | 0.05 | -0.01 | 4.37 | 4.06 | 5.02 | 0.16 | -0.02 | -0.07 | 1.840 | 1.218 | 107.43 | 22.9 |
| 8.8 | 2.06 | 1.70 | 1.11 | 0.14 | 0.14 | 0.03 | 4.29 | 3.80 | 5.24 | 0.10 | 0.16 | -0.15 | 1.782 | 1.247 | 111.19 | 23.3 |
| 8.9 | 1.85 | 1.63 | 1.25 | 0.00 | 0.13 | -0.10 | 4.53 | 3.79 | 4.58 | 0.29 | 0.15 | 0.02 | 1.754 | 1.225 | 110.51 | 22.8 |
| 9.0 | 1.42 | 1.86 | 0.93 | -0.13 | -0.09 | -0.01 | 4.27 | 3.87 | 4.58 | 0.23 | -0.04 | -0.06 | 1.713 | 1.238 | 112.93 | 23.0 |
| 9.1 | 1.63 | 1.40 | 1.01 | 0.07 | -0.02 | -0.02 | 4.26 | 4.07 | 4.60 | 0.19 | -0.08 | -0.01 | 1.712 | 1.259 | 116.12 | 23.4 |
| 9.2 | 1.32 | 1.27 | 1.07 | 0.14 | -0.01 | -0.07 | 4.07 | 3.66 | 4.72 | 0.10 | 0.01 | -0.04 | 1.666 | 1.246 | 116.19 | 23.0 |
| 9.3 | 1.50 | 1.39 | 0.29 | -0.02 | 0.01 | -0.14 | 3.91 | 3.68 | 4.48 | 0.22 | 0.13 | 0.03 | 1.616 | 1.245 | 117.38 | 23.2 |
| 9.4 | 1.47 | 1.27 | 0.38 | -0.01 | 0.03 | -0.06 | 4.19 | 3.62 | 4.03 | 0.24 | 0.10 | -0.23 | 1.600 | 1.233 | 117.48 | 22.9 |
| 9.5 | 1.19 | 0.91 | 0.56 | -0.09 | 0.09 | -0.05 | 3.91 | 3.44 | 4.03 | 0.20 | 0.15 | -0.12 | 1.547 | 1.226 | 118.08 | 22.6 |
| 9.6 | 1.01 | 1.14 | 0.26 | -0.15 | -0.07 | -0.03 | 4.16 | 3.46 | 4.09 | 0.14 | 0.10 | -0.14 | 1.547 | 1.262 | 122.75 | 23.5 |
| 9.7 | 0.82 | 0.75 | 0.21 | -0.02 | -0.09 | -0.06 | 3.76 | 3.17 | 3.80 | 0.16 | 0.04 | -0.29 | 1.452 | 1.231 | 121.06 | 22.8 |
| 9.8 | 0.85 | 0.94 | 0.31 | -0.06 | -0.11 | 0.08 | 3.42 | 3.07 | 3.71 | 0.04 | 0.07 | -0.18 | 1.444 | 1.177 | 116.87 | 21.5 |
| 9.9 | 1.05 | 1.04 | 0.18 | -0.04 | -0.08 | -0.03 | 3.49 | 2.99 | 3.84 | 0.13 | -0.08 | -0.18 | 1.463 | 1.176 | 118.01 | 21.5 |
| 10.0 | 1.02 | 1.08 | 0.04 | -0.11 | -0.09 | 0.16 | 3.55 | 3.11 | 3.46 | 0.19 | 0.03 | -0.18 | 1.443 | 1.169 | 118.43 | 21.6 |
| 10.1 | 0.81 | 1.08 | 0.06 | -0.06 | -0.01 | -0.05 | 3.63 | 3.12 | 3.41 | 0.15 | -0.06 | -0.17 | 1.431 | 1.183 | 121.08 | 21.9 |
| 10.2 | 0.81 | 0.90 | 0.21 | -0.04 | -0.14 | -0.02 | 3.43 | 2.98 | 3.22 | 0.20 | -0.09 | -0.21 | 1.398 | 1.148 | 118.65 | 21.0 |
| 10.3 | 0.66 | 0.88 | -0.01 | -0.19 | -0.01 | 0.18 | 3.42 | 2.88 | 3.18 | 0.01 | -0.07 | -0.26 | 1.363 | 1.159 | 121.03 | 21.5 |
| 10.4 | 0.55 | 0.91 | 0.00 | -0.06 | 0.05 | 0.25 | 3.24 | 2.86 | 3.01 | 0.08 | -0.09 | -0.13 | 1.334 | 1.138 | 120.01 | 21.1 |
| 10.5 | 0.45 | 0.87 | 0.12 | -0.08 | 0.02 | 0.21 | 3.04 | 2.81 | 2.84 | -0.01 | 0.02 | -0.05 | 1.307 | 1.108 | 117.92 | 20.4 |
| 10.6 | 0.56 | 0.75 | 0.21 | -0.05 | -0.01 | 0.15 | 2.93 | 2.73 | 2.78 | 0.06 | -0.04 | -0.04 | 1.298 | 1.085 | 116.60 | 19.7 |
| 10.7 | 0.47 | 0.83 | 0.25 | -0.10 | -0.06 | 0.15 | 3.03 | 2.69 | 2.78 | 0.13 | -0.09 | -0.07 | 1.304 | 1.087 | 117.94 | 19.8 |
| 10.8 | 0.51 | 0.82 | 0.13 | -0.15 | 0.10 | 0.20 | 2.84 | 2.59 | 2.78 | 0.04 | -0.07 | -0.02 | 1.277 | 1.071 | 117.20 | 19.5 |
| 10.9 | 0.49 | 0.84 | 0.12 | -0.12 | 0.13 | 0.15 | 2.77 | 2.51 | 2.69 | 0.01 | -0.01 | 0.09 | 1.261 | 1.053 | 116.28 | 19.2 |
| 11.0 | 0.42 | 0.88 | 0.15 | -0.08 | 0.06 | 0.11 | 2.58 | 2.55 | 2.65 | -0.01 | 0.09 | 0.07 | 1.249 | 1.039 | 115.79 | 18.8 |
| 11.1 | 0.58 | 0.77 | 0.09 | -0.06 | 0.04 | 0.11 | 2.59 | 2.54 | 2.51 | -0.01 | 0.04 | 0.06 | 1.239 | 1.028 | 115.60 | 18.6 |
| 11.2 | 0.57 | 0.90 | 0.22 | -0.13 | 0.02 | 0.05 | 2.57 | 2.48 | 2.48 | -0.07 | 0.06 | 0.01 | 1.252 | 1.003 | 113.81 | 17.8 |
| 11.3 | 0.58 | 0.87 | 0.20 | -0.02 | 0.01 | 0.09 | 2.65 | 2.45 | 2.42 | 0.01 | 0.06 | 0.00 | 1.248 | 1.004 | 114.99 | 17.9 |
| 11.4 | 0.53 | 0.92 | 0.21 | -0.09 | -0.08 | 0.09 | 2.55 | 2.48 | 2.44 | 0.05 | 0.00 | 0.03 | 1.245 | 1.000 | 115.49 | 17.8 |
| 11.5 | 0.54 | 0.87 | 0.21 | -0.05 | -0.02 | 0.11 | 2.42 | 2.45 | 2.31 | -0.02 | -0.01 | 0.01 | 1.225 | 0.978 | 113.95 | 17.3 |
| 11.6 | 0.61 | 0.86 | 0.28 | -0.07 | -0.02 | 0.12 | 2.38 | 2.26 | 2.19 | 0.02 | -0.01 | 0.06 | 1.212 | 0.940 | 110.52 | 16.3 |
| 11.7 | 0.67 | 0.94 | 0.31 | -0.03 | 0.01 | 0.10 | 2.30 | 2.39 | 2.29 | 0.03 | -0.03 | 0.12 | 1.236 | 0.942 | 111.73 | 16.3 |
| 11.8 | 0.74 | 0.94 | 0.33 | -0.07 | 0.00 | 0.02 | 2.29 | 2.36 | 2.23 | 0.04 | 0.01 | 0.08 | 1.237 | 0.927 | 110.90 | 15.8 |
| 11.9 | 0.72 | 0.94 | 0.45 | -0.10 | 0.05 | 0.01 | 2.41 | 2.32 | 2.24 | 0.04 | -0.05 | 0.07 | 1.251 | 0.929 | 112.05 | 15.7 |
| 12.0 | 0.65 | 0.89 | 0.27 | -0.12 | 0.03 | 0.05 | 2.41 | 2.44 | 2.27 | 0.00 | -0.05 | 0.01 | 1.235 | 0.961 | 116.91 | 16.8 |
| 12.1 | 0.64 | 0.85 | 0.41 | -0.04 | 0.05 | 0.05 | 2.31 | 2.34 | 2.29 | 0.04 | 0.03 | 0.17 | 1.231 | 0.940 | 115.23 | 16.1 |
| 12.2 | 0.76 | 0.96 | 0.35 | -0.15 | -0.06 | -0.07 | 2.25 | 2.34 | 2.27 | 0.04 | -0.04 | -0.01 | 1.240 | 0.922 | 113.98 | 15.7 |
| 12.3 | 0.83 | 0.93 | 0.36 | -0.10 | 0.03 | -0.02 | 2.32 | 2.36 | 2.44 | -0.06 | 0.04 | 0.01 | 1.262 | 0.940 | 117.16 | 16.0 |
| 12.4 | 0.71 | 0.97 | 0.31 | -0.03 | 0.05 | 0.04 | 2.50 | 2.49 | 2.28 | -0.05 | 0.02 | 0.01 | 1.261 | 0.961 | 120.79 | 16.7 |
| 12.5 | 0.65 | 0.88 | 0.27 | -0.01 | 0.05 | 0.02 | 2.36 | 2.45 | 2.28 | 0.01 | 0.04 | 0.04 | 1.233 | 0.959 | 121.52 | 16.7 |
| 12.6 | 0.60 | 0.88 | 0.26 | -0.04 | 0.03 | 0.01 | 2.40 | 2.39 | 2.33 | 0.00 | 0.05 | 0.05 | 1.230 | 0.965 | 123.19 | 16.9 |
| 12.7 | 0.62 | 0.88 | 0.18 | -0.05 | 0.00 | 0.07 | 2.43 | 2.46 | 2.19 | 0.05 | 0.01 | 0.09 | 1.222 | 0.965 | 124.24 | 17.0 |
| 12.8 | 0.50 | 0.70 | 0.26 | 0.01 | -0.03 | -0.01 | 2.44 | 2.62 | 2.27 | 0.03 | 0.05 | 0.09 | 1.220 | 1.001 | 129.88 | 17.8 |
| 12.9 | 0.64 | 0.78 | 0.13 | -0.03 | -0.03 | -0.03 | 2.30 | 2.44 | 2.25 | 0.10 | 0.02 | 0.05 | 1.205 | 0.966 | 126.36 | 17.1 |
| 13.0 | 0.56 | 0.65 | 0.09 | -0.09 | -0.03 | -0.02 | 2.39 | 2.43 | 2.18 | 0.08 | -0.01 | 0.06 | 1.185 | 0.985 | 129.79 | 17.7 |
| 13.1 | 0.45 | 0.66 | 0.07 | -0.10 | -0.03 | -0.01 | 2.48 | 2.49 | 2.08 | 0.08 | 0.06 | 0.06 | 1.179 | 0.997 | 132.43 | 18.2 |
| 13.2 | 0.44 | 0.56 | 0.16 | -0.16 | 0.01 | -0.03 | 2.38 | 2.52 | 2.23 | 0.05 | -0.07 | 0.07 | 1.181 | 1.006 | 134.55 | 18.2 |
| 13.3 | 0.26 | 0.36 | 0.06 | -0.12 | 0.04 | -0.10 | 2.36 | 2.47 | 2.12 | 0.05 | 0.02 | 0.07 | 1.131 | 1.026 | 138.25 | 19.2 |
| 13.4 | 0.45 | 0.41 | -0.03 | -0.16 | 0.03 | 0.00 | 2.27 | 2.30 | 2.22 | 0.01 | 0.07 | -0.04 | 1.130 | 1.000 | 135.86 | 18.6 |
| 13.5 | 0.40 | 0.42 | -0.20 | -0.18 | -0.05 | -0.03 | 2.40 | 2.33 | 2.03 | -0.04 | 0.02 | -0.01 | 1.112 | 1.015 | 138.82 | 19.5 |
| 13.6 | 0.28 | 0.47 | -0.16 | -0.05 | -0.01 | 0.00 | 2.37 | 2.35 | 1.90 | -0.02 | 0.03 | 0.00 | 1.098 | 1.004 | 138.40 | 19.3 |
| 13.7 | 0.21 | 0.35 | -0.03 | -0.10 | -0.02 | -0.02 | 2.30 | 2.34 | 1.88 | -0.05 | 0.00 | 0.02 | 1.085 | 1.002 | 139.10 | 19.1 |
| 13.8 | 0.28 | 0.36 | -0.10 | -0.12 | 0.01 | -0.05 | 2.35 | 2.33 | 1.90 | -0.08 | -0.02 | -0.06 | 1.091 | 1.005 | 140.57 | 19.3 |
| 13.9 | 0.20 | 0.32 | -0.09 | -0.09 | 0.02 | 0.08 | 2.25 | 2.23 | 1.79 | -0.03 | -0.02 | 0.00 | 1.058 | 0.989 | 139.27 | 19.1 |
| 14.0 | 0.11 | 0.35 | -0.04 | -0.10 | 0.01 | -0.02 | 2.23 | 2.30 | 1.82 | -0.04 | 0.01 | 0.02 | 1.062 | 0.995 | 141.25 | 19.2 |
| 14.5 | 0.01 | 0.14 | -0.11 | 0.03 | -0.03 | -0.02 | 1.97 | 2.32 | 1.65 | -0.11 | -0.03 | 0.02 | 0.999 | 0.992 | 145.76 | 20.0 |
| 15.0 | 0.00 | -0.07 | -0.10 | -0.06 | -0.02 | -0.04 | 2.00 | 2.08 | 1.52 | -0.12 | 0.00 | -0.01 | 0.952 | 0.981 | 149.17 | 20.4 |
| 15.5 | -0.09 | -0.15 | -0.05 | 0.00 | -0.01 | 0.02 | 1.66 | 1.75 | 1.37 | -0.06 | 0.01 | 0.00 | 0.867 | 0.919 | 144.44 | 19.9 |
| 16.0 | -0.22 | -0.18 | -0.12 | 0.06 | -0.04 | 0.02 | 1.47 | 1.50 | 1.15 | -0.04 | -0.01 | 0.04 | 0.779 | 0.882 | 142.96 | 21.0 |
| 16.5 | -0.15 | -0.21 | -0.09 | 0.04 | -0.01 | -0.02 | 1.31 | 1.37 | 1.08 | -0.01 | -0.02 | 0.00 | 0.746 | 0.840 | 140.52 | 20.5 |
| 17.0 | -0.11 | -0.16 | 0.01 | -0.01 | 0.02 | 0.00 | 1.20 | 1.13 | 0.98 | -0.02 | -0.02 | -0.02 | 0.715 | 0.772 | 133.07 | 19.1 |
| 17.5 | -0.14 | -0.15 | -0.01 | -0.04 | 0.03 | 0.01 | 1.07 | 1.06 | 0.88 | -0.03 | -0.02 | -0.04 | 0.674 | 0.745 | 132.20 | 19.7 |
| 18.0 | -0.07 | -0.13 | -0.01 | 0.01 | -0.03 | 0.05 | 0.93 | 0.96 | 0.83 | -0.01 | -0.02 | -0.01 | 0.647 | 0.699 | 127.50 | 19.1 |
| 18.5 | -0.12 | -0.06 | 0.02 | 0.04 | -0.01 | 0.03 | 0.86 | 0.84 | 0.71 | 0.02 | 0.00 | 0.00 | 0.613 | 0.656 | 122.94 | 19.1 |
| 19.0 | -0.04 | -0.06 | 0.07 | 0.01 | 0.03 | 0.00 | 0.71 | 0.76 | 0.61 | 0.00 | 0.00 | 0.01 | 0.586 | 0.594 | 114.29 | 18.2 |
| 19.5 | 0.00 | -0.03 | 0.12 | 0.01 | 0.00 | -0.01 | 0.60 | 0.60 | 0.52 | 0.01 | 0.01 | -0.01 | 0.548 | 0.521 | 102.92 | 17.8 |
| 20.0 | 0.11 | 0.06 | 0.17 | 0.01 | 0.00 | 0.01 | 0.57 | 0.53 | 0.45 | 0.01 | -0.01 | -0.01 | 0.568 | 0.456 | 92.48 | 14.8 |
| 20.5 | 0.15 | 0.14 | 0.27 | 0.00 | 0.01 | 0.01 | 0.50 | 0.51 | 0.42 | 0.02 | 0.00 | 0.00 | 0.592 | 0.403 | 83.77 | 12.2 |
| 21.0 | 0.19 | 0.18 | 0.34 | -0.01 | 0.01 | 0.02 | 0.44 | 0.40 | 0.40 | 0.00 | -0.01 | 0.02 | 0.596 | 0.345 | 73.44 | 10.8 |

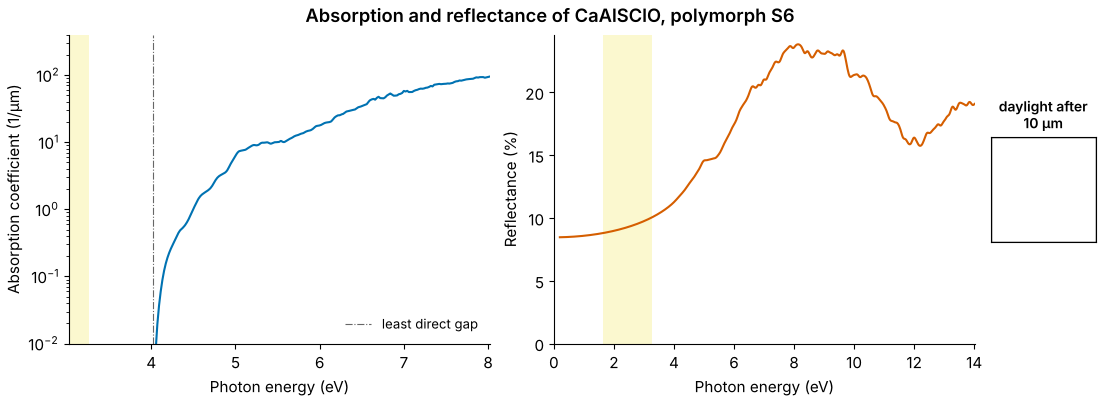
The absorption coefficient of the mean permittivity (left), and the reflectance face on as a mean over polarisations, smoothed by 0.05 eV (middle), moved up by 0.62 eV to HSE06's gap. Yellow marks the visible range. The square is the colour of daylight after 10 µm of the crystal, with no loss to reflection.

Daylight that has passed 10 µm of the crystal has the CIELAB coordinates L* 100, a* 0, b* 0, which is colourless. With no shift it has L* 100, a* 0, b* 0, which is colourless. Daylight and the eye are the CIE's standards, D65 and the observer of 1931. Excitons, which are left out, absorb below the gap, and so could colour it.

These are the most prominent peaks of the mean ε₂ between bands below 14 eV, after smoothing by 0.1 eV. The shares are those of the transitions within 0.25 eV of each, by the shells on which they start and end.

| Energy (eV) | ε₂ | Largest shares |
| --- | --- | --- |
| 7.90 | 4.92 | S p → Ca d 34% and Cl p → Ca d 26% |

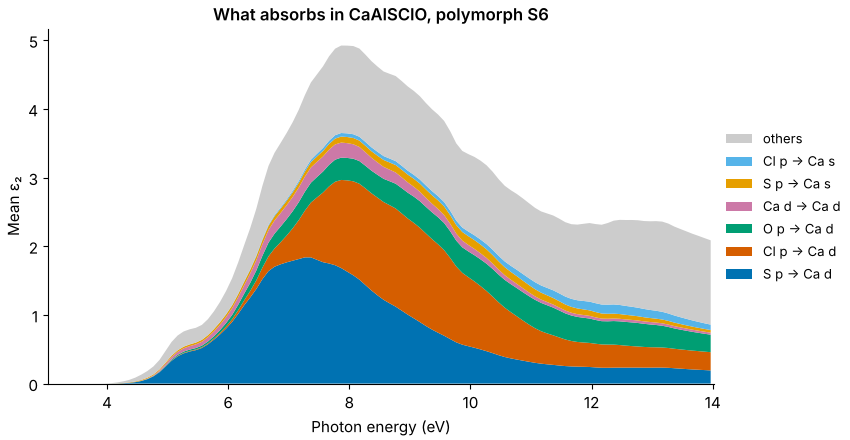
The mean ε₂, moved up by 0.62 eV to HSE06's gap, smoothed by 0.1 eV and split by the shells on which its transitions start and end. The shares are those at the coarser mesh's points, by the states' weights in the atoms' spheres.

#### Energy loss and films

A fast electron loses energy in proportion to −Im(1/ε), which peaks at a plasmon, where ε₁ passes through zero. A peak at which ε₁ stays far from zero comes from transitions between bands, and the main plasmon can lie above the range shown. Local fields, which are left out, move such peaks, and transitions above 30 eV count here only by their static part. The curve is highest near the end of its range, and isn't reliable there, since local fields can damp such a rise strongly and the calculated bands are running out.

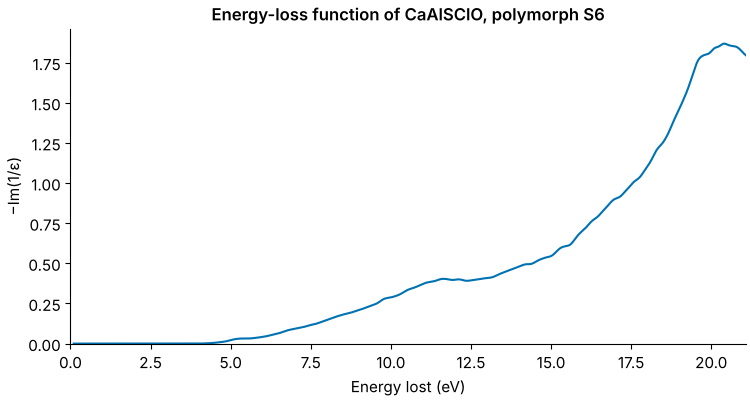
The loss function of the mean permittivity, as fast electrons would see it at small angles, moved up by 0.62 eV to HSE06's gap, smoothed by 0.1 eV.

A free-standing film of thickness d passes the share |(1 − r²) e^(iδ) / (1 − r² e^(2iδ))|² of the light, with r = (√ε − 1)/(√ε + 1) and δ = 2π √ε d/λ. The table gives it in %, for the mean permittivity.

| Wavelength (nm) | 50 nm | 200 nm | 1000 nm |
| --- | --- | --- | --- |
| 193 | 13.7 | 0.1 | 0.0 |
| 248 | 64.8 | 19.7 | 0.1 |
| 355 | 66.5 | 85.4 | 99.7 |
| 405 | 67.6 | 94.6 | 68.2 |
| 486 | 71.4 | 69.2 | 80.4 |
| 589 | 76.6 | 80.9 | 76.6 |
| 656 | 79.5 | 93.7 | 74.3 |
| 1064 | 90.1 | 77.9 | 71.4 |
| 1550 | 94.9 | 71.2 | 75.2 |
| 2500 | 98.0 | 79.7 | 71.5 |

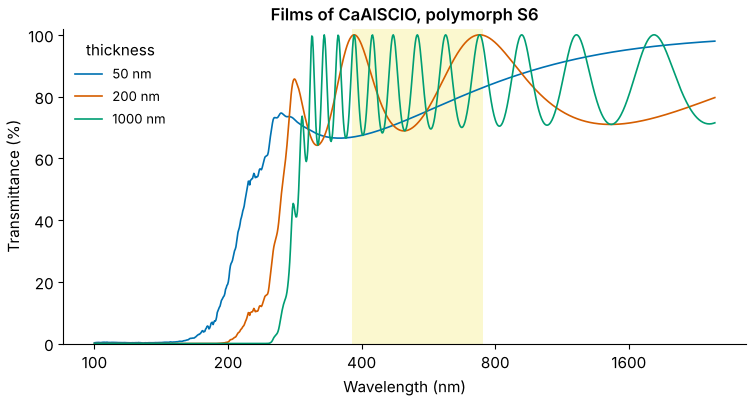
The transmittance of free-standing films of fine grains, with their interference fringes, moved up by 0.62 eV to HSE06's gap. Yellow marks the visible range.

#### Refractive index

Under the gap the principal indices are the roots of the tensor's eigenvalues, and the birefringence is the greatest less the least. The lattice's part, which lowers the index in the infrared, is left out.

| Wavelength (nm) | Least | Middle | Greatest | Mean | Birefringence |
| --- | --- | --- | --- | --- | --- |
| 355 | 1.938 | 1.948 | 1.959 | 1.948 | 0.021 |
| 405 | 1.901 | 1.911 | 1.925 | 1.912 | 0.024 |
| 486 | 1.869 | 1.878 | 1.894 | 1.880 | 0.026 |
| 589 | 1.848 | 1.857 | 1.874 | 1.860 | 0.026 |
| 656 | 1.840 | 1.849 | 1.866 | 1.852 | 0.026 |
| 1064 | 1.820 | 1.829 | 1.846 | 1.832 | 0.026 |
| 1550 | 1.814 | 1.823 | 1.840 | 1.826 | 0.026 |
| 2500 | 1.811 | 1.820 | 1.837 | 1.822 | 0.026 |
| 5000 | 1.809 | 1.818 | 1.835 | 1.821 | 0.026 |

The Abbe number is (n₅₈₉ − 1)/(n₄₈₆ − n₆₅₆) = 0.8596/0.02887 = 30. Infrared phonons and excitons, which are missing, would both lower it.

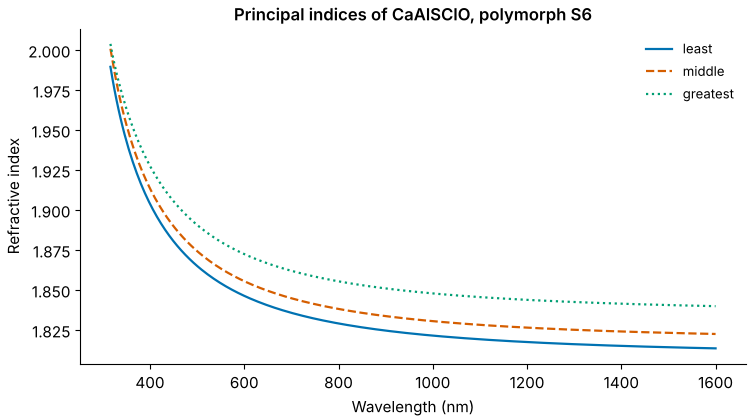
The three principal refractive indices where the crystal doesn't absorb by direct transitions, moved up by 0.62 eV to HSE06's gap. The lattice's part is left out.

Up to 3.02 eV the mean permittivity fits Sellmeier's form n² = 1.8002 + 1.5136 λ²/(λ² − 0.03026), with λ in µm, and misses by 8.4e-05 as a root mean square. From it come the group index, n − λ dn/dλ, and the dispersion of the group velocity, λ³/(2πc²) d²n/dλ². The lattice's part, which turns the dispersion negative in the infrared, is left out.

| Wavelength (nm) | Index | Group index | Dispersion (fs²/mm) |
| --- | --- | --- | --- |
| 486 | 1.880 | 2.016 | 410 |
| 589 | 1.860 | 1.945 | 297 |
| 656 | 1.852 | 1.918 | 252 |
| 1064 | 1.832 | 1.855 | 136 |
| 1550 | 1.826 | 1.836 | 90 |
| 2500 | 1.822 | 1.826 | 54 |

#### Excitons

The gap is indirect, so this is the exciton between the two band edges, and not the one that light makes directly. The band structure's run gave the edges' curvatures along x, y and z, as inverse masses in units of the free electron's: 1.459, 0.588, 0.000 for holes and 2.488, 2.068, 1.501 for electrons. Their means are 0.682 and 2.019, so the reduced mass is μ = 1/(0.682 + 2.019) = 0.370. With the electronic permittivity ε = 3.31, the hydrogen model binds an exciton by 13.606 eV × μ/ε² = 459 meV, at a radius of 0.529 Å × ε/μ = 4.7 Å. That radius is under 8 Å, the least at which the model is trusted here, so the number only says that the exciton is tightly bound.

#### Error bars

Each value was found again from the coarser mesh's spectrum, and with the gap raised by its own error bar. Its error bar is the root of the sum of the two changes' squares. That covers the sampling of the Brillouin zone alone, and not along a₂ and a₃, where both meshes have the same count. The last column has each value with r²SCAN+rVV10's own gap, and so shows how much it hangs on the functional. Neither covers excitons, local fields or the lattice's motion.

|  | Finer mesh | Coarser mesh | Gap raised by its error bar | ± | With no shift |
| --- | --- | --- | --- | --- | --- |
| Mean electronic permittivity after the shift | 3.314 | 3.331 | 3.313 | 0.017 | 3.479 |
| Least principal permittivity | 3.271 | 3.272 | 3.270 | 0.001 | 3.433 |
| Greatest principal permittivity | 3.367 | 3.366 | 3.366 | 0.001 | 3.536 |
| Mean index at 589 nm | 1.8596 | 1.8651 | 1.8594 | 0.0055 | 1.9159 |
| Birefringence at 589 nm without local fields | 0.0261 | 0.0264 | 0.0261 | 0.0003 | 0.0261 |
| Abbe number | 29.8 | 29.4 | 29.8 | 0.4 | 23.8 |
| Energy at which absorption first reaches 1 per µm (eV) | 4.497 | 4.475 | 4.500 | 0.022 | 3.908 |
| Absorption 0.5 eV above the least direct gap (1/µm) | 1.16 | 1.33 | 1.16 | 0.18 | 0.99 |
| Absorption 1 eV above the least direct gap (1/µm) | 6.93 | 7.65 | 6.94 | 0.72 | 6.05 |
| Reflectance at 589 nm (%) | 9.04 | 9.12 | 9.03 | 0.08 | 9.87 |

The error bar of HSE06's gaps is the 0.0027 eV between its two meshes, and covers the mesh alone.

#### Limits

The least gap is 0.06 eV under the least direct one, and absorption between the two, which needs a phonon, is left out.

The shift rests on HSE06. Another hybrid can give another gap, which the error bars don't cover.

The exciton's radius is too small for the hydrogen model, so its binding is only a rough size.

Local fields differ between the axes, so they can change the birefringence by far more than its error bar here. A self-consistent response to a field includes them, and this spectrum doesn't.



Further known sources of error: the limited number of empty bands.

## Carrier masses of CaAlSClO (S6)

The bands are VASP's, in r²SCAN, with a Hubbard U where the polymorph has one.

The values are those of state S6, which stands for the polymorph.

### The bands

The cell, in Å, is the one relaxed in r²SCAN+rVV10, with 60 atoms. Tensors below are in its Cartesian frame, directions in square brackets are the nearest short multiples of its vectors, within 8°, and k-points are fractions of its reciprocal vectors.

```
    7.3715    -0.0038     0.0004
    2.3633    11.0845     0.0149
    1.4763     2.4700    15.3252
```

The density was found in r²SCAN without spin–orbit coupling, in VASP, with plane waves to 500 eV on a 4×3×2 mesh. rVV10, which serves the forces, is left out.

VASP printed these iterations, with the energy, its change and the residuals:

```
       N       E                     dE             d eps       ncg     rms          rms(c)
DAV:   1    -0.618938187086E+03   -0.61894E+03   -0.13284E+01  9855   0.108E+01    0.712E+00
DAV:   2    -0.618925153306E+03    0.13034E-01   -0.73376E-01 11955   0.425E+00    0.509E+00
DAV:   3    -0.618902699245E+03    0.22454E-01   -0.24849E-01 11850   0.161E+00    0.229E+00
DAV:   4    -0.618902576971E+03    0.12227E-03   -0.55300E-02 11415   0.947E-01    0.643E-01
DAV:   5    -0.618902419151E+03    0.15782E-03   -0.41791E-03 11010   0.192E-01    0.223E-01
DAV:   6    -0.618902569465E+03   -0.15031E-03   -0.44442E-03 11130   0.208E-01    0.129E-01
DAV:   7    -0.618902433554E+03    0.13591E-03   -0.10477E-03  8985   0.121E-01    0.449E-02
DAV:   8    -0.618902426823E+03    0.67308E-05   -0.13871E-04  6540   0.421E-02    0.867E-03
DAV:   9    -0.618902430910E+03   -0.40866E-05   -0.46053E-05  6090   0.468E-02
   1 F= -.61890243E+03 E0= -.61890243E+03  d E =-.699250E-22
```

Transport needs the bands' slopes within a few kT of each edge, which a uniform mesh smooths over where a valley is narrow. So the levels were found on a 6×4×4 mesh, and its spacing was then halved, up to three times, wherever a band bends sharply near an edge. That gave 104 distinct k-points, 52 of them on the uniform mesh. 12 valence and 13 conduction bands come within 1.2 eV of the edges, and BoltzTraP2 fitted each by a Fourier series that reaches 113 Å in real space. The density, the levels and the fit took 2426 s on 60 CPUs (AMD EPYC).

These are the levels in eV that VASP returned at those k-points, beginning with the nearest to either edge. V1 is the highest valence level and C1 the lowest conduction level.

| k | V3 | V2 | V1 | C1 | C2 | C3 |
| --- | --- | --- | --- | --- | --- | --- |
| (0, 0.5, 0.25) | 3.0135 | 3.2517 | 3.5137 | 7.2805 | 7.3294 | 7.3879 |
| (0, 0.5, 0.5) | 3.0134 | 3.2517 | 3.5137 | 7.2788 | 7.3145 | 7.4084 |
| (0, 0.5, 0.375) | 3.0134 | 3.2517 | 3.5137 | 7.2798 | 7.3179 | 7.4018 |
| (0, 0, 0) | 3.1007 | 3.2179 | 3.4498 | 6.9154 | 7.4275 | 7.4434 |
| (0, 0.5, 0) | 3.0136 | 3.2517 | 3.5136 | 7.2793 | 7.3595 | 7.3642 |
| (0, 0.5, 0.125) | 3.0136 | 3.2517 | 3.5136 | 7.2798 | 7.3463 | 7.3743 |
| (0, 0.375, −0.375) | 3.0198 | 3.2409 | 3.5029 | 7.2184 | 7.3322 | 7.4420 |
| (0, 0.375, −0.25) | 3.0198 | 3.2408 | 3.5029 | 7.2079 | 7.3478 | 7.4330 |
| (0, 0.375, 0) | 3.0198 | 3.2409 | 3.5028 | 7.1863 | 7.3685 | 7.4210 |
| (0, 0.375, 0.125) | 3.0197 | 3.2409 | 3.5028 | 7.1878 | 7.3553 | 7.4235 |
| (0, 0.375, 0.25) | 3.0197 | 3.2409 | 3.5028 | 7.1981 | 7.3380 | 7.4293 |
| (0, 0.375, 0.375) | 3.0197 | 3.2409 | 3.5028 | 7.2112 | 7.3265 | 7.4381 |
| (0, 0.375, 0.5) | 3.0197 | 3.2409 | 3.5028 | 7.2196 | 7.3245 | 7.4456 |
| (0, 0.375, −0.125) | 3.0198 | 3.2409 | 3.5028 | 7.1946 | 7.3645 | 7.4245 |
| (0, 0, 0.125) | 3.1007 | 3.2179 | 3.4498 | 6.9292 | 7.4252 | 7.4430 |
| (0.083, 0.5, 0.25) | 2.9785 | 3.2369 | 3.4846 | 7.3031 | 7.3437 | 7.4071 |
| (0.083, 0.5, 0.375) | 2.9785 | 3.2369 | 3.4846 | 7.3021 | 7.3349 | 7.4184 |
| (0.083, 0.5, 0.5) | 2.9786 | 3.2369 | 3.4846 | 7.3007 | 7.3344 | 7.4288 |
| (0.083, 0.5, 0) | 2.9788 | 3.2369 | 3.4845 | 7.3003 | 7.3758 | 7.3936 |
| (0.083, 0.5, 0.125) | 2.9786 | 3.2369 | 3.4845 | 7.3016 | 7.3605 | 7.3986 |
| (0.083, 0.5, −0.375) | 2.9788 | 3.2369 | 3.4845 | 7.3016 | 7.3400 | 7.4294 |
| (0.083, 0.5, −0.25) | 2.9789 | 3.2369 | 3.4845 | 7.3020 | 7.3528 | 7.4178 |
| (0.083, 0.5, −0.125) | 2.9789 | 3.2369 | 3.4845 | 7.3009 | 7.3698 | 7.4026 |
| (0.083, −0.375, 0.25) | 2.9784 | 3.2338 | 3.4837 | 7.2620 | 7.3542 | 7.4340 |
| (0.083, −0.375, 0.375) | 2.9785 | 3.2338 | 3.4837 | 7.2698 | 7.3387 | 7.4437 |
| (0.083, −0.375, 0.5) | 2.9786 | 3.2339 | 3.4837 | 7.2709 | 7.3330 | 7.4516 |
| (0.083, −0.375, 0) | 2.9785 | 3.2340 | 3.4836 | 7.2474 | 7.3826 | 7.4208 |
| (0.083, −0.375, 0.125) | 2.9784 | 3.2339 | 3.4836 | 7.2526 | 7.3735 | 7.4249 |
| (0.083, −0.375, −0.375) | 2.9787 | 3.2339 | 3.4836 | 7.2655 | 7.3378 | 7.4506 |
| (0.083, −0.375, −0.25) | 2.9787 | 3.2340 | 3.4836 | 7.2569 | 7.3515 | 7.4391 |
| (0.083, −0.375, −0.125) | 2.9786 | 3.2340 | 3.4836 | 7.2493 | 7.3704 | 7.4275 |
| (0, 0.25, 0.5) | 3.0452 | 3.2197 | 3.4783 | 7.1247 | 7.3525 | 7.4581 |
| (0, 0.25, −0.25) | 3.0453 | 3.2197 | 3.4783 | 7.0967 | 7.3795 | 7.4701 |
| (0, 0.25, 0) | 3.0448 | 3.2197 | 3.4782 | 7.0553 | 7.3926 | 7.4509 |
| (0, 0.25, 0.25) | 3.0447 | 3.2198 | 3.4782 | 7.0801 | 7.3608 | 7.4496 |
| (0, 0.125, 0) | 3.0813 | 3.2129 | 3.4570 | 6.9536 | 7.4191 | 7.4455 |
| (0, 0.125, 0.125) | 3.0812 | 3.2129 | 3.4570 | 6.9622 | 7.4067 | 7.4432 |
| (0.083, 0, 0) | 3.0866 | 3.2070 | 3.4227 | 6.9635 | 7.4383 | 7.4631 |
| (0, 0, 0.25) | 3.1008 | 3.2177 | 3.4498 | 6.9649 | 7.4199 | 7.4411 |
| (0, 0.125, −0.125) | 3.0815 | 3.2130 | 3.4571 | 6.9704 | 7.4207 | 7.4536 |
| (0, 0.125, 0.375) | 3.0815 | 3.2128 | 3.4571 | 7.0295 | 7.3872 | 7.4414 |
| (0, 0.125, 0.5) | 3.0817 | 3.2128 | 3.4571 | 7.0503 | 7.3896 | 7.4428 |
| (0, 0.125, −0.375) | 3.0818 | 3.2129 | 3.4571 | 7.0392 | 7.3996 | 7.4508 |
| (0, 0.125, −0.25) | 3.0817 | 3.2129 | 3.4571 | 7.0049 | 7.4123 | 7.4586 |
| (0, 0.125, 0.25) | 3.0813 | 3.2128 | 3.4570 | 6.9924 | 7.3936 | 7.4428 |
| (0.083, 0, 0.125) | 3.0865 | 3.2070 | 3.4227 | 6.9741 | 7.4401 | 7.4648 |
| (0, 0, 0.5) | 3.1009 | 3.2176 | 3.4498 | 7.0223 | 7.4149 | 7.4293 |
| (0, 0, 0.375) | 3.1009 | 3.2176 | 3.4498 | 7.0044 | 7.4161 | 7.4342 |
| (0.083, 0, −0.125) | 3.0867 | 3.2068 | 3.4227 | 6.9794 | 7.4322 | 7.4613 |
| (0.083, 0.125, 0) | 3.0737 | 3.2069 | 3.4223 | 6.9851 | 7.4354 | 7.4572 |
| (0.083, 0.125, 0.125) | 3.0737 | 3.2070 | 3.4223 | 6.9911 | 7.4299 | 7.4524 |
| (0.083, 0.125, −0.125) | 3.0738 | 3.2069 | 3.4223 | 7.0039 | 7.4339 | 7.4644 |
| (0.083, 0, 0.25) | 3.0865 | 3.2070 | 3.4228 | 7.0068 | 7.4379 | 7.4634 |
| (0.083, 0, 0.375) | 3.0866 | 3.2068 | 3.4228 | 7.0453 | 7.4328 | 7.4578 |
| (0.083, 0, 0.5) | 3.0867 | 3.2066 | 3.4228 | 7.0656 | 7.4270 | 7.4531 |
| (0.083, 0, −0.375) | 3.0868 | 3.2066 | 3.4228 | 7.0518 | 7.4239 | 7.4557 |
| (0.083, 0, −0.25) | 3.0868 | 3.2066 | 3.4227 | 7.0149 | 7.4258 | 7.4601 |
| (0.083, 0.125, 0.25) | 3.0738 | 3.2070 | 3.4223 | 7.0194 | 7.4205 | 7.4512 |
| (0.083, 0.125, 0.375) | 3.0740 | 3.2069 | 3.4223 | 7.0563 | 7.4152 | 7.4500 |
| (0.083, 0.125, 0.5) | 3.0740 | 3.2069 | 3.4223 | 7.0794 | 7.4163 | 7.4514 |
| (0.083, 0.125, −0.375) | 3.0740 | 3.2069 | 3.4223 | 7.0715 | 7.4219 | 7.4595 |
| (0.083, 0.125, −0.25) | 3.0739 | 3.2069 | 3.4223 | 7.0390 | 7.4287 | 7.4673 |
| (0.167, 0.5, 0.5) | 2.8963 | 3.2026 | 3.4069 | 7.3548 | 7.3962 | 7.4738 |
| (0.167, 0.5, 0.25) | 2.8954 | 3.2025 | 3.4068 | 7.3607 | 7.3995 | 7.4595 |
| (0.167, 0.5, 0) | 2.8958 | 3.2025 | 3.4067 | 7.3622 | 7.4227 | 7.4599 |
| (0.167, 0.5, −0.25) | 2.8966 | 3.2026 | 3.4067 | 7.3627 | 7.4068 | 7.4806 |
| (0.167, −0.25, 0.25) | 2.9241 | 3.1924 | 3.4037 | 7.2741 | 7.4190 | 7.4924 |
| (0.167, −0.25, 0.5) | 2.9239 | 3.1924 | 3.4037 | 7.2972 | 7.3889 | 7.5092 |
| (0.167, −0.25, −0.25) | 2.9222 | 3.1926 | 3.4035 | 7.2739 | 7.4006 | 7.5093 |
| (0.167, −0.25, 0) | 2.9225 | 3.1927 | 3.4034 | 7.2522 | 7.4382 | 7.4853 |
| (0.167, 0, 0.5) | 3.0579 | 3.1843 | 3.3540 | 7.1832 | 7.4613 | 7.5057 |
| (0.167, 0, 0.25) | 3.0577 | 3.1847 | 3.3539 | 7.1291 | 7.4733 | 7.5135 |
| (0.167, 0, −0.25) | 3.0580 | 3.1842 | 3.3538 | 7.1435 | 7.4531 | 7.5063 |
| (0.167, 0, 0) | 3.0578 | 3.1847 | 3.3537 | 7.0949 | 7.4667 | 7.5106 |
| (0.167, 0.25, 0) | 3.0052 | 3.1788 | 3.3506 | 7.1678 | 7.4585 | 7.4885 |
| (0.167, 0.25, 0.5) | 3.0055 | 3.1792 | 3.3506 | 7.2317 | 7.4342 | 7.4865 |
| (0.167, 0.25, −0.25) | 3.0056 | 3.1790 | 3.3506 | 7.2105 | 7.4501 | 7.5017 |
| (0.167, 0.25, 0.25) | 3.0052 | 3.1791 | 3.3505 | 7.1863 | 7.4392 | 7.4818 |
| (0.333, −0.25, 0.25) | 2.8057 | 3.1654 | 3.2621 | 7.5021 | 7.5505 | 7.5876 |
| (0.333, −0.25, 0.5) | 2.8056 | 3.1652 | 3.2621 | 7.4832 | 7.5520 | 7.6109 |
| (0.333, −0.25, 0) | 2.8042 | 3.1656 | 3.2618 | 7.4993 | 7.5558 | 7.5884 |
| (0.333, −0.25, −0.25) | 2.8041 | 3.1655 | 3.2618 | 7.4818 | 7.5579 | 7.6077 |
| (0.333, 0, 0.5) | 2.9647 | 3.1508 | 3.2180 | 7.5043 | 7.5483 | 7.6075 |
| (0.333, 0, 0.25) | 2.9647 | 3.1512 | 3.2179 | 7.4829 | 7.5512 | 7.6085 |
| (0.333, 0, 0) | 2.9646 | 3.1513 | 3.2177 | 7.4652 | 7.5430 | 7.5962 |
| (0.333, 0, −0.25) | 2.9647 | 3.1509 | 3.2177 | 7.4854 | 7.5401 | 7.5926 |
| (0.333, 0.5, 0.5) | 2.8370 | 3.1412 | 3.2049 | 7.4759 | 7.5804 | 7.5906 |
| (0.333, 0.5, −0.25) | 2.8363 | 3.1411 | 3.2048 | 7.4841 | 7.5846 | 7.5999 |
| (0.333, 0.5, 0.25) | 2.8359 | 3.1417 | 3.2045 | 7.4921 | 7.5669 | 7.5902 |
| (0.333, 0.5, 0) | 2.8352 | 3.1416 | 3.2044 | 7.5028 | 7.5646 | 7.6032 |
| (0.5, 0.25, 0.5) | 2.8217 | 3.1581 | 3.1874 | 7.5355 | 7.6450 | 7.6911 |
| (0.5, 0.25, −0.25) | 2.8211 | 3.1582 | 3.1874 | 7.5392 | 7.6126 | 7.6890 |
| (0.5, 0.25, 0) | 2.8205 | 3.1589 | 3.1867 | 7.5322 | 7.6192 | 7.6929 |
| (0.5, 0.25, 0.25) | 2.8211 | 3.1589 | 3.1867 | 7.5300 | 7.6545 | 7.6995 |
| (0.333, 0.25, −0.25) | 2.9607 | 3.1544 | 3.1850 | 7.4973 | 7.5434 | 7.5841 |
| (0.333, 0.25, 0.5) | 2.9608 | 3.1551 | 3.1843 | 7.5055 | 7.5642 | 7.5789 |
| (0.333, 0.25, 0) | 2.9603 | 3.1557 | 3.1839 | 7.4746 | 7.5401 | 7.5959 |
| (0.333, 0.25, 0.25) | 2.9605 | 3.1564 | 3.1832 | 7.4838 | 7.5572 | 7.5912 |
| (0.5, 0, 0.25) | 2.9081 | 3.1405 | 3.1818 | 7.5471 | 7.6369 | 7.7121 |
| (0.5, 0, 0.5) | 2.9082 | 3.1403 | 3.1818 | 7.5521 | 7.6514 | 7.7273 |
| (0.5, 0, 0) | 2.9080 | 3.1408 | 3.1817 | 7.5405 | 7.6263 | 7.7068 |
| (0.5, 0.5, 0.5) | 2.9023 | 3.0920 | 3.1246 | 7.5196 | 7.6215 | 7.7090 |
| (0.5, 0.5, 0.25) | 2.9017 | 3.0927 | 3.1240 | 7.5220 | 7.6269 | 7.6927 |
| (0.5, 0.5, 0) | 2.9012 | 3.0935 | 3.1234 | 7.5232 | 7.6346 | 7.6860 |

BoltzTraP2 returned 3.5136 eV for the valence band's top and 6.9154 eV for the conduction band's bottom. Their difference is a gap of 3.402 eV, against 3.341 eV in the run that relaxed the cell, which had rVV10 and other settings. A semilocal gap is too narrow, and a hybrid functional widens it by mixing in exact exchange. In separate runs in our DFT code, the dielectric-dependent hybrid of r²SCAN made this state's gap 1.997 eV wider than r²SCAN did, so for transport the two sides were moved that much further apart. That matters only for carriers that heat excites across it, and leaves the masses as they are.

A series can swing between its points, so 32 further k-points beside the edges were calculated and kept out of the fit:

| k | V1 calculated | V1 fitted | C1 calculated | C1 fitted |
| --- | --- | --- | --- | --- |
| (0.005, −0.018, −0.011) | 3.4499 | 3.4499 | 6.9166 | 6.9166 |
| (−0.026, −0.013, 0.028) | 3.4468 | 3.4469 | 6.9212 | 6.9214 |
| (−0.016, 0.048, −0.071) | 3.4503 | 3.4503 | 6.9294 | 6.9293 |
| (−0.068, 0.088, 0.057) | 3.4393 | 3.4394 | 6.9779 | 6.9772 |
| (0.005, −0.018, 0.239) | 3.4499 | 3.4499 | 6.9631 | 6.9631 |
| (−0.026, −0.013, 0.278) | 3.4469 | 3.4469 | 6.9808 | 6.9811 |
| (−0.016, 0.048, 0.179) | 3.4503 | 3.4503 | 6.9496 | 6.9496 |
| (−0.068, 0.088, 0.307) | 3.4394 | 3.4395 | 7.0370 | 7.0367 |
| (0.005, −0.018, 0.489) | 3.4499 | 3.4499 | 7.0231 | 7.0231 |
| (−0.026, −0.013, −0.472) | 3.4469 | 3.4469 | 7.0251 | 7.0253 |
| (−0.016, 0.048, 0.429) | 3.4503 | 3.4503 | 7.0224 | 7.0224 |
| (−0.068, 0.088, −0.443) | 3.4395 | 3.4396 | 7.0698 | 7.0684 |
| (0.005, 0.232, −0.011) | 3.4738 | 3.4738 | 7.0374 | 7.0380 |
| (−0.026, 0.237, 0.028) | 3.4765 | 3.4764 | 7.0542 | 7.0533 |
| (−0.016, 0.298, −0.071) | 3.4895 | 3.4894 | 7.1165 | 7.1134 |
| (−0.068, 0.338, 0.057) | 3.4861 | 3.4861 | 7.1949 | 7.1944 |
| (0.005, 0.232, 0.239) | 3.4738 | 3.4738 | 7.0611 | 7.0613 |
| (−0.026, 0.237, 0.278) | 3.4765 | 3.4765 | 7.0878 | 7.0879 |
| (−0.016, 0.298, 0.179) | 3.4894 | 3.4894 | 7.1201 | 7.1183 |
| (−0.068, 0.338, 0.307) | 3.4862 | 3.4861 | 7.2162 | 7.2169 |
| (0.005, 0.482, −0.011) | 3.5132 | 3.5132 | 7.2755 | 7.2766 |
| (−0.026, 0.487, 0.028) | 3.5109 | 3.5109 | 7.2820 | 7.2808 |
| (−0.016, −0.452, −0.071) | 3.5101 | 3.5100 | 7.2555 | 7.2600 |
| (−0.068, −0.412, 0.057) | 3.4826 | 3.4825 | 7.2265 | 7.2369 |
| (0.005, 0.482, 0.239) | 3.5132 | 3.5133 | 7.2770 | 7.2774 |
| (−0.026, 0.487, 0.278) | 3.5109 | 3.5109 | 7.2825 | 7.2816 |
| (−0.016, −0.452, 0.179) | 3.5101 | 3.5100 | 7.2610 | 7.2651 |
| (−0.068, −0.412, 0.307) | 3.4826 | 3.4825 | 7.2466 | 7.2526 |
| (0.005, 0.482, 0.489) | 3.5132 | 3.5133 | 7.2769 | 7.2771 |
| (−0.026, 0.487, −0.472) | 3.5109 | 3.5110 | 7.2816 | 7.2814 |
| (−0.016, −0.452, 0.429) | 3.5101 | 3.5101 | 7.2667 | 7.2683 |
| (−0.068, −0.412, −0.443) | 3.4826 | 3.4825 | 7.2480 | 7.2507 |

Over all the bands, weighted by how near each level is to its edge, the root mean square miss is 0.7 meV. The series doesn't overshoot the calculated edges.

### Valleys and band edges

A valley is a minimum of a band's distance from the gap. Minima with a barrier of under 15 meV between them count as one valley, which is placed at a point of symmetry if it holds one, and its depth is that of its lowest point. These lie within 0.3 eV of their edge. Copies are those that symmetry makes, less any that are joined in that way, and more copies or bands hold more carriers at the same energy.

| Carriers | k | Depth (eV) | Copies | Bands |
| --- | --- | --- | --- | --- |
| holes | (0, 0.5, 0.5) | 0.000 | 1 | 1 |
| holes | (0, 0.5, 0) | 0.262 | 1 | 1 |
| electrons | (0, 0, 0) | 0.000 | 1 | 1 |

The highest valence band is 0.39 eV wide among the calculated points, and the lowest conduction band 0.64 eV.

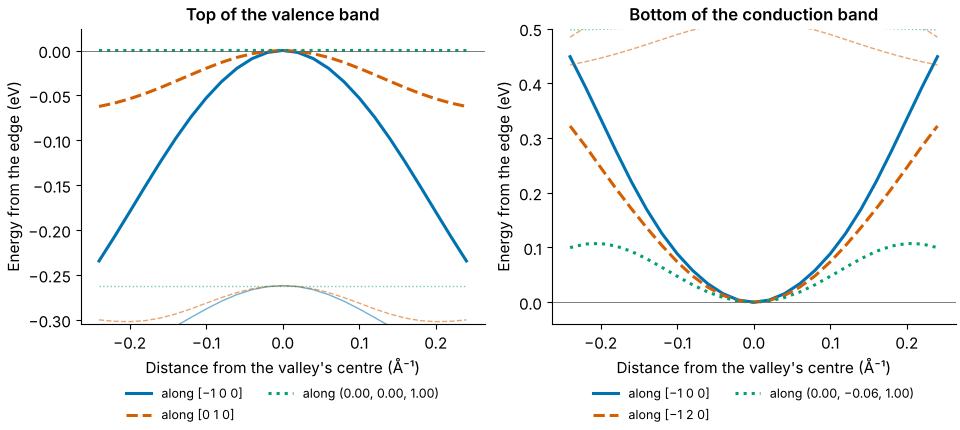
The interpolated bands of CaAlSClO (S6) near each edge, in r²SCAN, along the three principal axes of that side's conductivity. Thick lines are the band at the edge, and thin ones any of the next three that come into view. The two panels have their own scales.

The band at the holes' edge, in eV from that edge, through k = (0, 0.5, 0.5):

| Distance (Å⁻¹) | Along [−1 0 0] | Along [0 1 0] | Along (0.00, 0.00, 1.00) |
| --- | --- | --- | --- |
| −0.24 | −0.2344 | −0.0623 | 0.0000 |
| −0.22 | −0.2076 | −0.0586 | 0.0000 |
| −0.20 | −0.1798 | −0.0538 | 0.0000 |
| −0.18 | −0.1517 | −0.0480 | 0.0000 |
| −0.16 | −0.1242 | −0.0414 | 0.0000 |
| −0.14 | −0.0981 | −0.0342 | 0.0000 |
| −0.12 | −0.0741 | −0.0269 | 0.0000 |
| −0.10 | −0.0529 | −0.0198 | 0.0001 |
| −0.08 | −0.0347 | −0.0132 | 0.0001 |
| −0.06 | −0.0199 | −0.0077 | 0.0001 |
| −0.04 | −0.0090 | −0.0035 | 0.0001 |
| −0.02 | −0.0022 | −0.0008 | 0.0001 |
| 0.00 | 0.0001 | 0.0001 | 0.0001 |
| 0.02 | −0.0022 | −0.0008 | 0.0001 |
| 0.04 | −0.0090 | −0.0035 | 0.0001 |
| 0.06 | −0.0199 | −0.0077 | 0.0001 |
| 0.08 | −0.0347 | −0.0132 | 0.0001 |
| 0.10 | −0.0529 | −0.0198 | 0.0001 |
| 0.12 | −0.0741 | −0.0269 | 0.0000 |
| 0.14 | −0.0981 | −0.0342 | 0.0000 |
| 0.16 | −0.1242 | −0.0414 | 0.0000 |
| 0.18 | −0.1517 | −0.0480 | 0.0000 |
| 0.20 | −0.1798 | −0.0538 | 0.0000 |
| 0.22 | −0.2076 | −0.0586 | 0.0000 |
| 0.24 | −0.2344 | −0.0623 | 0.0000 |

Its rise is its mean move away from the gap at ±0.04 Å⁻¹, and a parabola has m/mₑ = 3.81 eV Å² × k² over that rise. These masses are the fitted series' at this one point, and the next section's average over all the warm carriers.

| Along | Rise (meV) | Mass (mₑ) |
| --- | --- | --- |
| [−1 0 0] | 9.10 | 0.67 |
| [0 1 0] | 3.60 | 1.7 |
| (0.00, 0.00, 1.00) | 0.00 | flat |

The band at the electrons' edge, in eV from that edge, through k = (0, 0, 0):

| Distance (Å⁻¹) | Along [−1 0 0] | Along [−1 2 0] | Along (0.00, −0.06, 1.00) |
| --- | --- | --- | --- |
| −0.24 | 0.4488 | 0.3221 | 0.0998 |
| −0.22 | 0.3936 | 0.2855 | 0.1064 |
| −0.20 | 0.3352 | 0.2462 | 0.1074 |
| −0.18 | 0.2766 | 0.2077 | 0.1027 |
| −0.16 | 0.2206 | 0.1711 | 0.0930 |
| −0.14 | 0.1698 | 0.1363 | 0.0794 |
| −0.12 | 0.1257 | 0.1036 | 0.0637 |
| −0.10 | 0.0886 | 0.0738 | 0.0474 |
| −0.08 | 0.0582 | 0.0481 | 0.0319 |
| −0.06 | 0.0337 | 0.0274 | 0.0186 |
| −0.04 | 0.0155 | 0.0123 | 0.0085 |
| −0.02 | 0.0039 | 0.0031 | 0.0021 |
| 0.00 | 0.0000 | 0.0000 | 0.0000 |
| 0.02 | 0.0039 | 0.0031 | 0.0021 |
| 0.04 | 0.0155 | 0.0123 | 0.0085 |
| 0.06 | 0.0337 | 0.0274 | 0.0186 |
| 0.08 | 0.0582 | 0.0481 | 0.0319 |
| 0.10 | 0.0886 | 0.0738 | 0.0474 |
| 0.12 | 0.1257 | 0.1036 | 0.0637 |
| 0.14 | 0.1698 | 0.1363 | 0.0794 |
| 0.16 | 0.2206 | 0.1711 | 0.0930 |
| 0.18 | 0.2766 | 0.2077 | 0.1027 |
| 0.20 | 0.3352 | 0.2462 | 0.1074 |
| 0.22 | 0.3936 | 0.2855 | 0.1064 |
| 0.24 | 0.4488 | 0.3221 | 0.0998 |

Its rises and masses are found in the same way.

| Along | Rise (meV) | Mass (mₑ) |
| --- | --- | --- |
| [−1 0 0] | 15.50 | 0.39 |
| [−1 2 0] | 12.30 | 0.50 |
| (0.00, −0.06, 1.00) | 8.50 | 0.72 |

### Effective masses

The mass that counts for conduction averages over every valley and band that the carriers occupy. With one time τ between collisions, σ = ne²τ/m, so the calculated σ/τ and n give the tensor 1/m without any knowledge of τ.

For holes at 300 K, BoltzTraP2 returned these densities and conductivities, with σ/τ in 10¹⁶ S/(m s):

| Fermi level into the band (eV) | Holes per cm³ | xx | xy | xz | yy | yz | zz |
| --- | --- | --- | --- | --- | --- | --- | --- |
| −0.230 | 1.24×10¹⁶ | 0.0471 | −0.0029 | 0.0000 | 0.0109 | 0.0000 | 0.0000 |
| −0.210 | 2.69×10¹⁶ | 0.1021 | −0.0062 | 0.0000 | 0.0236 | 0.0000 | 0.0000 |
| −0.190 | 5.84×10¹⁶ | 0.2213 | −0.0134 | 0.0000 | 0.0511 | 0.0001 | 0.0000 |
| −0.170 | 1.26×10¹⁷ | 0.4795 | −0.0291 | 0.0000 | 0.1107 | 0.0001 | 0.0000 |
| −0.150 | 2.74×10¹⁷ | 1.0387 | −0.0629 | 0.0000 | 0.2397 | 0.0003 | 0.0000 |
| −0.130 | 5.93×10¹⁷ | 2.2477 | −0.1361 | 0.0000 | 0.5184 | 0.0007 | 0.0000 |
| −0.110 | 1.28×10¹⁸ | 4.8545 | −0.2935 | −0.0001 | 1.1181 | 0.0015 | 0.0000 |
| −0.090 | 2.76×10¹⁸ | 10.4415 | −0.6295 | −0.0002 | 2.3974 | 0.0032 | 0.0000 |
| −0.070 | 5.88×10¹⁸ | 22.2639 | −1.3340 | −0.0005 | 5.0781 | 0.0067 | 0.0001 |
| −0.050 | 1.23×10¹⁹ | 46.6398 | −2.7593 | −0.0009 | 10.4907 | 0.0138 | 0.0002 |
| −0.030 | 2.51×10¹⁹ | 94.4680 | −5.4477 | −0.0017 | 20.6583 | 0.0272 | 0.0003 |
| −0.010 | 4.83×10¹⁹ | 180.7040 | −9.9320 | −0.0026 | 37.4528 | 0.0493 | 0.0006 |
| +0.010 | 8.59×10¹⁹ | 318.4310 | −16.1298 | −0.0027 | 60.1430 | 0.0792 | 0.0010 |

Between those rows, the 1.0×10¹⁷ holes per cm³ of a net doping of 10¹⁷ have this σ/τ, in the same unit:

```
    0.3792    -0.0230     0.0000
   -0.0230     0.0875     0.0001
    0.0000     0.0001     0.0000
```

Dividing by ne²/mₑ = 0.2818, also in that unit, gives 1/m in 1/mₑ:

```
    1.346    -0.082     0.000
   -0.082     0.311     0.000
    0.000     0.000     0.000
```

Its principal masses are 0.74 along [1 0 0], 3.3 along [0 1 0] and over 30 along (0.00, 0.00, 1.00). The conductivity mass of grains side by side is their harmonic mean, 1.81 mₑ. The Fermi level lies 0.176 eV from the edge, inside the gap, where one parabolic band of free electrons would hold 2.76×10¹⁶ per cm³. The density-of-states mass is therefore (1.00×10¹⁷/2.76×10¹⁶)^(2/3) = 2.36 mₑ.

With four different tenths of the k-points left out of the fit, though never the two at the edges, the conductivity mass is 1.812, 1.804, 1.811 and 1.810. Its largest change, 0.0074 mₑ, is taken as the error from the sampling.

For electrons at 300 K, BoltzTraP2 returned these densities and conductivities, with σ/τ in 10¹⁶ S/(m s):

| Fermi level into the band (eV) | Electrons per cm³ | xx | xy | xz | yy | yz | zz |
| --- | --- | --- | --- | --- | --- | --- | --- |
| −0.170 | 1.47×10¹⁶ | 0.0951 | 0.0004 | −0.0002 | 0.0753 | 0.0020 | 0.0418 |
| −0.150 | 3.19×10¹⁶ | 0.2060 | 0.0008 | −0.0005 | 0.1631 | 0.0043 | 0.0905 |
| −0.130 | 6.90×10¹⁶ | 0.4460 | 0.0016 | −0.0010 | 0.3531 | 0.0092 | 0.1960 |
| −0.110 | 1.49×10¹⁷ | 0.9642 | 0.0036 | −0.0021 | 0.7633 | 0.0199 | 0.4235 |
| −0.090 | 3.22×10¹⁷ | 2.0785 | 0.0077 | −0.0046 | 1.6453 | 0.0429 | 0.9118 |
| −0.070 | 6.89×10¹⁷ | 4.4520 | 0.0165 | −0.0097 | 3.5238 | 0.0919 | 1.9489 |
| −0.050 | 1.46×10¹⁸ | 9.4136 | 0.0353 | −0.0206 | 7.4493 | 0.1940 | 4.1022 |
| −0.030 | 3.02×10¹⁸ | 19.4151 | 0.0739 | −0.0422 | 15.3564 | 0.3986 | 8.3819 |
| −0.010 | 5.98×10¹⁸ | 38.3485 | 0.1496 | −0.0828 | 30.2986 | 0.7812 | 16.2566 |
| +0.010 | 1.12×10¹⁹ | 71.0504 | 0.2862 | −0.1516 | 55.9999 | 1.4264 | 29.1376 |
| +0.030 | 1.93×10¹⁹ | 121.7890 | 0.5036 | −0.2542 | 95.5282 | 2.3827 | 47.2699 |
| +0.050 | 3.09×10¹⁹ | 193.0660 | 0.8031 | −0.3825 | 150.1770 | 3.6188 | 68.9182 |
| +0.070 | 4.62×10¹⁹ | 285.7920 | 1.1697 | −0.5076 | 219.5360 | 5.0158 | 90.6905 |
| +0.090 | 6.53×10¹⁹ | 399.7610 | 1.5937 | −0.5895 | 302.0190 | 6.4022 | 108.7380 |
| +0.110 | 8.80×10¹⁹ | 533.2900 | 2.0836 | −0.5888 | 394.9470 | 7.6179 | 120.2860 |

Between those rows, the 1.0×10¹⁷ electrons per cm³ of a net doping of 10¹⁷ have this σ/τ, in the same unit:

```
    0.6467     0.0024    -0.0014
    0.0024     0.5119     0.0134
   -0.0014     0.0134     0.2841
```

Dividing by ne²/mₑ = 0.2818, also in that unit, gives 1/m in 1/mₑ:

```
    2.295     0.008    -0.005
    0.008     1.817     0.047
   -0.005     0.047     1.008
```

Its principal masses are 0.44 along [1 0 0], 0.55 along [−1 2 0] and 0.99 along (0.00, −0.06, 1.00). The conductivity mass of grains side by side is their harmonic mean, 0.586 mₑ. The Fermi level lies 0.120 eV from the edge, inside the gap, where one parabolic band of free electrons would hold 2.38×10¹⁷ per cm³. The density-of-states mass is therefore (1.00×10¹⁷/2.38×10¹⁷)^(2/3) = 0.561 mₑ.

With four different tenths of the k-points left out of the fit, though never the two at the edges, the conductivity mass is 0.5858, 0.5849, 0.5862 and 0.5872. Its largest change, 0.0013 mₑ, is taken as the error from the sampling. BoltzTraP2's four fits and sums, for both carriers, took 13 s on 4 CPUs (AMD EPYC).

Hotter carriers reach further from the edge, where a band is no longer a parabola and other valleys begin:

| Carriers | T (K) | Lightest | Middle | Heaviest | Conductivity mass | Density-of-states mass |
| --- | --- | --- | --- | --- | --- | --- |
| holes | 300 | 0.740 | 3.29 | over 30 | 1.81 | 2.36 |
| holes | 600 | 0.852 | 5.72 | over 30 | 2.23 | 1.97 |
| holes | 900 | 1.06 | 8.12 | over 30 | 2.82 | 1.81 |
| electrons | 300 | 0.436 | 0.550 | 0.995 | 0.586 | 0.561 |
| electrons | 600 | 0.464 | 0.628 | 1.66 | 0.690 | 0.607 |
| electrons | 900 | 0.514 | 0.767 | 2.69 | 0.828 | 0.647 |

### The undoped crystal

A band holds carriers as N = 2(m kT/2πħ²)^(3/2) levels at its edge would, with m the density-of-states mass above. Heat then excites nᵢ = √(N_c N_v) exp(−E_g/2kT) of each kind. The gap is 3.402 + 1.997 = 5.399 eV, with the correction from the dielectric-dependent hybrid of r²SCAN, and is kept at its value for atoms at rest. Hybrids differ in how much exact exchange they mix in, and so in the gap. In the calculation of this polymorph's optics, HSE06 widens it by 3.957 − 3.342 = 0.615 eV. That would multiply nᵢ at 300 K by exp((1.997 − 0.615) eV/2kT), which is about 4.1×10¹¹, and shows how uncertain nᵢ is.

| T (K) | N_c (per cm³) | N_v (per cm³) | E_g/2kT | nᵢ (per cm³) | Fermi level above the valence top (eV) |
| --- | --- | --- | --- | --- | --- |
| 300 | 1.06×10¹⁹ | 9.08×10¹⁹ | 104.42 | 1.39×10⁻²⁶ | 2.727 |
| 600 | 3.36×10¹⁹ | 1.97×10²⁰ | 52.21 | 0.00172 | 2.745 |
| 900 | 6.78×10¹⁹ | 3.18×10²⁰ | 34.81 | 1.13×10⁵ | 2.759 |

### The Hall effect

With one kind of carrier alone, a Hall measurement gives n/r in place of the carriers' density n. With one time between collisions, the factor r is 1 for a single parabolic band, and departs from it where bands are warped or where light and heavy carriers conduct together. The sums were taken on a mesh of 75×45×33. For each carrier, S is the sum of v²(−∂f/∂E) along an axis, in 1/mₑ, and A is that of the slopes times the band's curvature in the plane of two axes, in 1/mₑ². For a field along axis 3, r₃ = A₁₂/(S₁S₂), and likewise for the others. None is given where the carriers would have to move along an axis with a mass over 3, since they would hop. A time that changes with energy would raise r. The fit and these sums took 5 s on 16 CPUs (AMD EPYC).

For electrons, axes 1, 2 and 3 lie along [−1 0 0], [−1 2 0] and (0.00, −0.06, 1.00).

| T (K) | Per cm³ | S₁ | S₂ | S₃ | A₂₃ | A₁₃ | A₁₂ | r₁ | r₂ | r₃ |
| --- | --- | --- | --- | --- | --- | --- | --- | --- | --- | --- |
| 300 | 10¹⁷ | 2.294 | 1.819 | 1.005 | 1.884 | 2.334 | 4.186 | 1.03 | 1.01 | 1.00 |
| 300 | 10¹⁹ | 2.263 | 1.787 | 0.9328 | 1.728 | 2.138 | 4.057 | 1.04 | 1.01 | 1.00 |
| 300 | 10²⁰ | 2.140 | 1.568 | 0.4379 | 0.7679 | 0.9714 | 3.365 | 1.12 | 1.04 | 1.00 |
| 600 | 10¹⁷ | 2.154 | 1.590 | 0.6027 | 1.096 | 1.367 | 3.484 | 1.14 | 1.05 | 1.02 |
| 600 | 10¹⁹ | 2.142 | 1.569 | 0.5664 | 1.025 | 1.280 | 3.421 | 1.15 | 1.06 | 1.02 |
| 600 | 10²⁰ | 2.051 | 1.398 | 0.3241 | 0.5708 | 0.7252 | 2.947 | 1.26 | 1.09 | 1.03 |
| 900 | 10¹⁷ | 1.946 | 1.302 | 0.3734 | 0.6663 | 0.8380 | 2.770 | 1.37 | 1.15 | 1.09 |
| 900 | 10¹⁹ | 1.934 | 1.284 | 0.3559 | 0.6332 | 0.7974 | 2.724 | 1.39 | 1.16 | 1.10 |
| 900 | 10²⁰ | 1.824 | 1.127 | 0.2339 | 0.4065 | 0.5182 | 2.336 | 1.55 | 1.22 | 1.14 |

### Limits

A mass's error bar is its largest change when a tenth of the k-points is left out of the fit. That covers the sampling alone, and not the functional or the model. Along [0 1 0] and (0.00, 0.00, 1.00) the holes' mass is over 3, so their motion that way would be by hopping, and band transport's values along it aren't to be believed. No Boltzmann mobility is given. It would need the static permittivity and the elastic constants of this cell from DFT. Whether the crystal can be doped is a question for its defects.

## Thermoelectric transport in CaAlSClO (S6)

The bands are VASP's, in r²SCAN, with a Hubbard U where the polymorph has one.

The values are those of state S6, which stands for the polymorph. The bands, and any rates of scattering, are those of the calculation of the carriers.

### From the bands alone

The Seebeck coefficient S is the mean entropy that a carrier takes with it, over its charge. It depends on how the time between collisions changes with energy, and not on its size, so with few carriers, all of one kind, the bands nearly settle it. Rigid bands are filled to each doping. Two simple models show how much it hangs on the scattering: one time for all carriers, and a rate in proportion to the density of states, as sound waves give. σ/τ is the conductivity for each second of that one time. A mean S is tr(σS)/tr σ, in which each direction counts by its conductivity, so off-diagonal terms can put it outside the three entries shown. The second model's rate can turn the sign of S, which is that model's doing and no prediction. Where heat excites about as many carriers as the doping gives, electrons and holes cancel in S, which then hangs on the gap and on the ratio of their times.

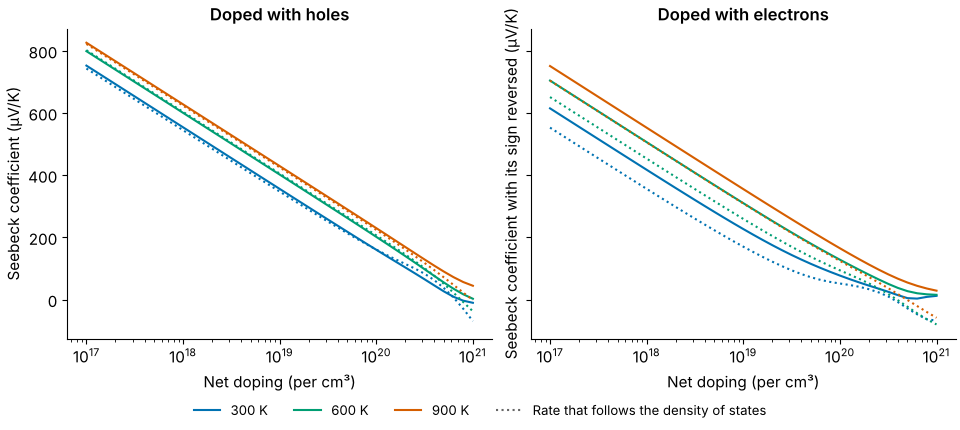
The Seebeck coefficient of CaAlSClO (S6) from its bands alone, for grains side by side. Solid lines give every carrier the same time between collisions, and dotted ones a rate of scattering in proportion to the density of states.

With holes, BoltzTraP2's sums give the following, with S in μV/K:

| T (K) | Net doping per cm³ | Fermi level into the band (eV) | S xx | S yy | S zz | Mean S | Mean S in the second model | σ/τ (S/(m s)) |
| --- | --- | --- | --- | --- | --- | --- | --- | --- |
| 300 | 10¹⁷ | −0.176 | +763 | +710 | +708 | +753 | +743 | 1.56×10¹⁵ |
| 300 | 3×10¹⁷ | −0.148 | +669 | +615 | +614 | +658 | +649 | 4.67×10¹⁵ |
| 300 | 10¹⁸ | −0.116 | +565 | +511 | +511 | +554 | +545 | 1.55×10¹⁶ |
| 300 | 3×10¹⁸ | −0.088 | +470 | +416 | +417 | +460 | +450 | 4.66×10¹⁶ |
| 300 | 10¹⁹ | −0.056 | +367 | +312 | +315 | +356 | +347 | 1.55×10¹⁷ |
| 300 | 3×10¹⁹ | −0.025 | +273 | +216 | +225 | +262 | +255 | 4.58×10¹⁷ |
| 300 | 10²⁰ | +0.016 | +170 | +108 | +139 | +160 | +161 | 1.45×10¹⁸ |
| 300 | 3×10²⁰ | +0.075 | +76 | +15 | +76 | +70 | +87 | 3.81×10¹⁸ |
| 300 | 10²¹ | +0.249 | −20 | +64 | +185 | −10 | −69 | 5.69×10¹⁸ |
| 600 | 10¹⁷ | −0.392 | +805 | +761 | +881 | +799 | +802 | 1.27×10¹⁵ |
| 600 | 3×10¹⁷ | −0.335 | +711 | +666 | +787 | +704 | +708 | 3.80×10¹⁵ |
| 600 | 10¹⁸ | −0.273 | +607 | +563 | +684 | +601 | +604 | 1.27×10¹⁶ |
| 600 | 3×10¹⁸ | −0.216 | +512 | +468 | +590 | +506 | +509 | 3.79×10¹⁶ |
| 600 | 10¹⁹ | −0.153 | +408 | +364 | +489 | +402 | +405 | 1.26×10¹⁷ |
| 600 | 3×10¹⁹ | −0.094 | +313 | +269 | +399 | +307 | +311 | 3.74×10¹⁷ |
| 600 | 10²⁰ | −0.022 | +207 | +166 | +314 | +202 | +207 | 1.20×10¹⁸ |
| 600 | 3×10²⁰ | +0.062 | +105 | +83 | +268 | +102 | +106 | 3.16×10¹⁸ |
| 600 | 10²¹ | +0.220 | −9 | +90 | +188 | +3 | −38 | 5.34×10¹⁸ |
| 900 | 10¹⁷ | −0.626 | +827 | +819 | +995 | +826 | +822 | 9.99×10¹⁴ |
| 900 | 3×10¹⁷ | −0.540 | +733 | +724 | +903 | +732 | +728 | 3.00×10¹⁵ |
| 900 | 10¹⁸ | −0.447 | +629 | +621 | +801 | +628 | +624 | 9.99×10¹⁵ |
| 900 | 3×10¹⁸ | −0.361 | +534 | +526 | +707 | +533 | +529 | 2.99×10¹⁶ |
| 900 | 10¹⁹ | −0.267 | +431 | +423 | +604 | +429 | +425 | 9.94×10¹⁶ |
| 900 | 3×10¹⁹ | −0.180 | +335 | +329 | +511 | +335 | +330 | 2.95×10¹⁷ |
| 900 | 10²⁰ | −0.079 | +230 | +230 | +412 | +230 | +224 | 9.42×10¹⁷ |
| 900 | 3×10²⁰ | +0.029 | +131 | +155 | +324 | +134 | +123 | 2.48×10¹⁸ |
| 900 | 10²¹ | +0.192 | +31 | +131 | +203 | +44 | −2 | 4.80×10¹⁸ |

With four different tenths of the k-points left out of the fit, the mean S at 300 K and 10¹⁹ holes per cm³ is +356.0, +355.8, +356.1 and +355.9.

With electrons, BoltzTraP2's sums give the following, with S in μV/K:

| T (K) | Net doping per cm³ | Fermi level into the band (eV) | S xx | S yy | S zz | Mean S | Mean S in the second model | σ/τ (S/(m s)) |
| --- | --- | --- | --- | --- | --- | --- | --- | --- |
| 300 | 10¹⁷ | −0.120 | −624 | −620 | −587 | −615 | −553 | 4.81×10¹⁵ |
| 300 | 3×10¹⁷ | −0.092 | −529 | −525 | −492 | −521 | −459 | 1.44×10¹⁶ |
| 300 | 10¹⁸ | −0.060 | −426 | −422 | −389 | −417 | −356 | 4.80×10¹⁶ |
| 300 | 3×10¹⁸ | −0.030 | −334 | −329 | −295 | −325 | −264 | 1.43×10¹⁷ |
| 300 | 10¹⁹ | +0.006 | −237 | −232 | −195 | −227 | −170 | 4.68×10¹⁷ |
| 300 | 3×10¹⁹ | +0.049 | −158 | −152 | −106 | −147 | −97 | 1.34×10¹⁸ |
| 300 | 10²⁰ | +0.120 | −88 | −79 | −15 | −77 | −52 | 3.89×10¹⁸ |
| 300 | 3×10²⁰ | +0.248 | −35 | −20 | +32 | −27 | −13 | 9.27×10¹⁸ |
| 300 | 10²¹ | +0.458 | −16 | +16 | −33 | −12 | +68 | 1.23×10¹⁹ |
| 600 | 10¹⁷ | −0.301 | −720 | −705 | −646 | −705 | −651 | 4.08×10¹⁵ |
| 600 | 3×10¹⁷ | −0.244 | −626 | −611 | −552 | −610 | −557 | 1.22×10¹⁶ |
| 600 | 10¹⁸ | −0.181 | −522 | −507 | −448 | −506 | −453 | 4.08×10¹⁶ |
| 600 | 3×10¹⁸ | −0.123 | −428 | −413 | −353 | −412 | −360 | 1.22×10¹⁷ |
| 600 | 10¹⁹ | −0.058 | −326 | −310 | −250 | −310 | −259 | 4.02×10¹⁷ |
| 600 | 3×10¹⁹ | +0.008 | −236 | −219 | −155 | −220 | −174 | 1.17×10¹⁸ |
| 600 | 10²⁰ | +0.101 | −144 | −123 | −52 | −128 | −94 | 3.54×10¹⁸ |
| 600 | 3×10²⁰ | +0.235 | −70 | −33 | +23 | −54 | −22 | 8.33×10¹⁸ |
| 600 | 10²¹ | +0.428 | −29 | +50 | −44 | −15 | +80 | 1.20×10¹⁹ |
| 900 | 10¹⁷ | −0.506 | −770 | −743 | −684 | −751 | −704 | 3.40×10¹⁵ |
| 900 | 3×10¹⁷ | −0.420 | −675 | −648 | −590 | −657 | −609 | 1.02×10¹⁶ |
| 900 | 10¹⁸ | −0.327 | −572 | −544 | −486 | −553 | −506 | 3.40×10¹⁶ |
| 900 | 3×10¹⁸ | −0.241 | −477 | −450 | −391 | −458 | −412 | 1.02×10¹⁷ |
| 900 | 10¹⁹ | −0.145 | −374 | −346 | −287 | −355 | −309 | 3.36×10¹⁷ |
| 900 | 3×10¹⁹ | −0.053 | −281 | −252 | −193 | −263 | −218 | 9.81×10¹⁷ |
| 900 | 10²⁰ | +0.063 | −184 | −150 | −90 | −165 | −124 | 2.99×10¹⁸ |
| 900 | 3×10²⁰ | +0.202 | −104 | −56 | −14 | −85 | −41 | 6.98×10¹⁸ |
| 900 | 10²¹ | +0.390 | −46 | +35 | −38 | −29 | +59 | 1.12×10¹⁹ |

With four different tenths of the k-points left out of the fit, the mean S at 300 K and 10¹⁹ electrons per cm³ is −227.0, −226.9, −226.9 and −227.5.

### Limits

The error bar on a Seebeck coefficient from the bands alone is its largest change when a tenth of the k-points is left out of the fit. That covers the sampling alone, and not the functional or the model. Along [0 1 0] and (0.00, 0.00, 1.00) the holes' mass is over 3, so their motion that way would be by hopping, and band transport's values along it aren't to be believed. No power factor is given. It would need the static permittivity and the elastic constants of this cell from DFT. The bands are taken as rigid, and as they are at 0 K. Whether the crystal can be doped so far, or survives these temperatures, isn't decided here.
